# Simulated properties of CaSm5Po4P3, polymorph F2

The nominal charges in CaSm5Po4P3 are Ca +2, Sm +3, Po -2 and P -3. A structure search gave the polymorphs and their orderings their names. PET-MAD and PET-OMat are open learned potentials, and are named wherever they're used. Our DFT code, like VASP, is a plane-wave DFT code. These logs supplement a report on the compound, whose other calculations supply the inputs that aren't derived here.

F2-1, one ordering of polymorph F2, as partly relaxed in r²SCAN+rVV10 with no U, in fractional coordinates:
P1; a 8.489, b 8.495, c 25.884, α 81.0, β 85.7, γ 60.6
Ca 0.286 0.294 0.985
Ca 0.787 0.295 0.985
Ca 0.787 0.793 0.985
Ca 0.288 0.795 0.985
Sm 0.122 0.420 0.400
Sm 0.951 0.603 0.694
Sm 0.120 0.188 0.862
Sm 0.954 0.403 0.108
Sm 0.951 0.671 0.558
Sm 0.633 0.500 0.266
Sm 0.952 0.104 0.695
Sm 0.119 0.688 0.862
Sm 0.955 0.901 0.105
Sm 0.949 0.168 0.561
Sm 0.619 0.925 0.399
Sm 0.451 0.104 0.694
Sm 0.620 0.688 0.862
Sm 0.455 0.901 0.108
Sm 0.451 0.170 0.558
Sm 0.130 0.000 0.269
Sm 0.452 0.604 0.695
Sm 0.620 0.187 0.862
Sm 0.454 0.401 0.107
Sm 0.448 0.670 0.562
Po 0.786 0.397 0.776
Po 0.794 0.705 0.188
Po 0.930 0.765 0.322
Po 0.776 0.536 0.482
Po 0.285 0.397 0.775
Po 0.282 0.685 0.192
Po 0.929 0.239 0.351
Po 0.288 0.544 0.483
Po 0.286 0.898 0.776
Po 0.289 0.195 0.191
Po 0.432 0.276 0.322
Po 0.277 0.036 0.482
Po 0.785 0.897 0.775
Po 0.786 0.186 0.192
Po 0.417 0.747 0.352
Po 0.787 0.041 0.483
P 0.122 0.596 0.050
P 0.953 0.495 0.914
P 0.117 0.302 0.630
P 0.620 0.595 0.050
P 0.453 0.495 0.914
P 0.118 0.803 0.630
P 0.621 0.097 0.049
P 0.453 0.995 0.914
P 0.617 0.802 0.630
P 0.121 0.097 0.050
P 0.953 0.995 0.914
P 0.618 0.304 0.630
Ca has 6 P at 2.95–3.08 Å; Sm has 6 Po/P at 2.79–3.35 Å.
By those neighbours, the Ca polyhedra share edges with one another and form sheets; the Sm polyhedra share corners, edges and faces with one another and form sheets. All the bonds between cations and anions together form a three-dimensional network.

F2-5, an ordering of polymorph F2, as partly relaxed in r²SCAN+rVV10 with no U, in fractional coordinates:
P1; a 8.536, b 8.541, c 25.771, α 80.6, β 85.5, γ 60.5
Ca 0.255 0.310 0.978
Ca 0.800 0.310 0.977
Ca 0.800 0.766 0.977
Ca 0.285 0.794 0.983
Sm 0.124 0.423 0.402
Sm 0.951 0.603 0.695
Sm 0.128 0.171 0.854
Sm 0.952 0.396 0.109
Sm 0.949 0.674 0.559
Sm 0.629 0.491 0.269
Sm 0.974 0.089 0.701
Sm 0.128 0.699 0.854
Sm 0.971 0.888 0.109
Sm 0.945 0.172 0.566
Sm 0.621 0.923 0.403
Sm 0.440 0.092 0.700
Sm 0.599 0.700 0.854
Sm 0.445 0.885 0.111
Sm 0.453 0.170 0.563
Sm 0.132 0.003 0.271
Sm 0.440 0.624 0.701
Sm 0.617 0.187 0.862
Sm 0.443 0.417 0.109
Sm 0.451 0.665 0.565
Po 0.784 0.396 0.775
Po 0.790 0.696 0.190
Po 0.933 0.774 0.325
Po 0.776 0.536 0.483
Po 0.286 0.396 0.775
Po 0.276 0.683 0.196
Po 0.921 0.253 0.355
Po 0.288 0.537 0.488
Po 0.618 0.098 0.041
Po 0.296 0.190 0.187
Po 0.424 0.265 0.323
Po 0.275 0.037 0.485
Po 0.783 0.899 0.775
Po 0.782 0.179 0.193
Po 0.432 0.748 0.352
Po 0.786 0.052 0.485
P 0.119 0.594 0.050
P 0.951 0.499 0.904
P 0.117 0.302 0.632
P 0.620 0.592 0.049
P 0.449 0.498 0.912
P 0.117 0.803 0.632
P 0.285 0.899 0.772
P 0.450 0.993 0.912
P 0.617 0.802 0.633
P 0.118 0.093 0.049
P 0.955 0.993 0.912
P 0.617 0.303 0.633
Ca has 6 Po/P at 2.92–3.15 Å; Sm has 6 Po/P at 2.79–3.34 Å.
By those neighbours, the Ca polyhedra share edges with one another and form sheets; the Sm polyhedra share corners, edges and faces with one another and form sheets. All the bonds between cations and anions together form a three-dimensional network.

A calculation below may use another cell or other axes, or relax the structure again.

## Magnetism of CaSm5Po4P3, polymorph F2

These runs look for the magnetic ground state. They fix a Hubbard U, try several fillings of the open shells, and go on to compare spin orders where there are any to compare.

Starting structure, polymorph F2 (state F2-38), from a relaxation in r²SCAN+rVV10 that didn't meet its tolerances
atoms  volume (Å³ an atom)
52     30.895

Our DFT code, linear response in r²SCAN+U, polymorph F2, in a first state, with U in = Sm 4.0 eV, cell repeated 1×1×1
Crystal: 52 atoms, lattice volume = 1606.533 Å³
The response gave no U.

Our DFT code, linear response in r²SCAN+U, polymorph F2, in the lowest state of the search below, with U in = Sm 4.0 eV, cell repeated 1×1×1
Crystal: 52 atoms, lattice volume = 1606.533 Å³
The response gave no U.

U by element, polymorph F2. The U used comes from the state before the last search, as the mean over that element's sites, and the last column is how far it moves when recalculated in that search's lowest state
element  U used (eV)  from                           change (eV)
Sm       4.0          not calculated: a trial value  no usable value

Occupation-matrix control in r²SCAN+U, polymorph F2, Sm with 5 electrons: 37 of 37 starts converged (its two orbital bases give 37 distinct high-spin fillings), and the lowest 10 are listed.

start                                           above lowest (eV an ion)  gap (eV)  moments (μB)
↑ xz2 z(x2-y2) xyz x(x2-3y2) y(3x2-y2), ↓ none  0.0000                    0.00      Po |m| 0.00 to 0.11 Sm |m| 5.10 to 5.49
↑ z3 xz2 yz2 z(x2-y2) xyz, ↓ none               0.0023                    0.00      Po |m| 0.05 to 0.24 P |m| 0.06 to 0.12 Sm |m| 5.09 to 5.49
↑ y3 x(y2-z2) y(z2-x2) z(x2-y2) xyz, ↓ none     0.0040                    0.00      P |m| 0.08 to 0.15 Sm |m| 5.08 to 5.49
↑ x3 y3 x(y2-z2) y(z2-x2) z(x2-y2), ↓ none      0.0040                    0.00      Po |m| 0.05 to 0.25 P |m| 0.08 to 0.16 Sm |m| 5.08 to 5.50
↑ x3 z3 x(y2-z2) y(z2-x2) z(x2-y2), ↓ none      0.0048                    0.00      P |m| 0.08 to 0.15 Sm |m| 5.08 to 5.49
↑ y3 z3 x(y2-z2) y(z2-x2) z(x2-y2), ↓ none      0.0050                    0.00      Po |m| 0.05 to 0.25 P |m| 0.08 to 0.15 Sm |m| 5.08 to 5.51
↑ x3 y3 z3 x(y2-z2) z(x2-y2), ↓ none            0.0052                    0.00      Po |m| 0.05 to 0.25 P |m| 0.08 to 0.15 Sm |m| 5.08 to 5.50
↑ x3 y3 z3 y(z2-x2) z(x2-y2), ↓ none            0.0052                    0.00      P |m| 0.08 to 0.15 Sm |m| 5.08 to 5.49
↑ x3 z3 x(y2-z2) z(x2-y2) xyz, ↓ none           0.0054                    0.00      Po |m| 0.05 to 0.24 P |m| 0.08 to 0.16 Sm |m| 5.08 to 5.47
↑ z3 yz2 z(x2-y2) x(x2-3y2) y(3x2-y2), ↓ none   0.0054                    0.00      P |m| 0.08 to 0.14 Sm |m| 5.08 to 5.52

The routes to the ground state at that U, polymorph F2. Each is named for its start, which the run is free to leave. The fillings tried have the nominal charge's count of electrons, or one within an electron of it. Where none of them beat the state that the search began with, an element's lowest filling is that state's
route                          E (eV)         gap (eV)  moments (μB)
lowest of all                  -452092.36606  0.0       Po |m| 0.00 to 0.11 Sm |m| 5.10 to 5.49
each element's lowest filling  -452092.20366  0.0       P |m| 0.07 to 0.15 Sm |m| 5.08 to 5.50
Our code's search              not converged            none
U-ramping                      not converged            none

Unlike fillings after relaxation of the cell and atoms in r²SCAN+U+D4, polymorph F2. The spin orders are calculated on filling 2
state      atoms  volume (Å³ an atom)  space group  E (eV)         gap (eV)  moments (μB)
filling 1  52     32.262               P1           -452107.22841  0.0       Po |m| 0.00 to 0.17 P |m| 0.08 to 0.18 Sm |m| 5.09 to 5.91
filling 2  52     32.261               P1           -452107.25342  0.0       Po |m| 0.00 to 0.16 P |m| 0.08 to 0.18 Sm |m| 5.09 to 5.91

The primitive cell to which the supercells and wavevectors below refer, and its spins, polymorph F2
a =   8.5203  -0.0217  -0.1494  (Å; length 8.522)
b =   4.1904   7.4447  -0.0726  (Å; length 8.543)
c =   1.5696   3.7431  26.3820  (Å; length 26.692)
element  fractional position   moment (μB)
Sm       0.8095 0.1276 0.4126  +5.87
Sm       0.0200 0.7078 0.7105  +5.25
Sm       0.8932 0.9412 0.8461  +5.09
Sm       0.0892 0.5032 0.1015  +5.23
Sm       0.0149 0.7539 0.5761  +5.26
Sm       0.4084 0.1922 0.2725  +5.91
Sm       0.0444 0.1659 0.7042  +5.36
Sm       0.8729 0.4644 0.8529  +5.09
Sm       0.0669 0.9778 0.1090  +5.47
Sm       0.0210 0.2669 0.5732  +5.43
Sm       0.3797 0.7126 0.4110  +5.86
Sm       0.5433 0.1658 0.7048  +5.39
Sm       0.3766 0.4722 0.8506  +5.09
Sm       0.5902 0.0072 0.1015  +5.21
Sm       0.5098 0.2640 0.5735  +5.38
Sm       0.9440 0.7685 0.2671  +5.87
Sm       0.5218 0.7098 0.7112  +5.21
Sm       0.3887 0.9373 0.8480  +5.09
Sm       0.5746 0.4858 0.1081  +5.49
Sm       0.5145 0.7445 0.5779  +5.29

Collinear spin orders in r²SCAN+U, polymorph F2, with the occupation matrices held (which in tests changed such energies by up to about a third): the lowest 14 of 38, each against parallel spins in its own supercell (rows of the matrix on the primitive cell)
supercell    spins                 above parallel (meV a primitive cell)  gap (eV)
100/010/001  uududdududuuddddudud  -189.267                               0.00
100/010/001  uududdududuuudddudud  -185.914                               0.00
100/010/001  uuuuddududuuddddudud  -181.143                               0.00
100/010/001  uuddddududuuddddudud  -181.081                               0.00
100/010/001  dududdududuuddddudud  -179.149                               0.00
100/010/001  dduduudududduuuddudu  -164.441                               0.00
100/010/001  ududuuuddduududududu  -161.363                               0.00
100/010/001  duduuududddduduuuddu  -160.277                               0.00
100/010/001  uuududuuududddudddud  -157.656                               0.00
100/010/001  dddduuudduduuduudddu  -147.648                               0.00
100/010/001  uudduuddddduuuuuddud  -147.060                               0.00
100/010/001  uudduuuddududuuuuddd  -142.166                               0.00
100/010/001  dduuduuddudddudduudu  -135.755                               0.00
100/010/001  duduuuuddduuuduuuduu  -130.449                               0.00

The order that is called the lowest from here on, polymorph F2
uududdududuuddddudud in 100/010/001

Heisenberg fit, E = −Σ J s·s′ over pairs of unit spins within 7.75 Å, polymorph F2: 38 orders, rms energy 129.323 meV, rms miss of an order that is left out 21.420 meV
pair   distance (Å)  pairs a cell  J (meV)         error (meV)
Sm–Sm  3.47–3.55     4             -0.878          1.341
Sm–Sm  3.96–4.15     15            -1.243          0.728
Sm–Sm  4.20–4.40     23            0.040           0.396
Sm–Sm  4.40–4.59     22            0.411           0.602
Sm–Sm  4.62–4.81     6             -0.065          0.983
Sm–Sm  4.85–5.04     6             0.799           0.892
Sm–Sm  5.08–5.26     8             -0.745          0.879
Sm–Sm  5.34–5.53     10            -0.577          0.737
Sm–Sm  5.54–5.74     14            -2.273          0.568
Sm–Sm  5.97–6.09     7             -1.911          0.786
Sm–Sm  6.19–6.39     9             not determined
Sm–Sm  6.40–6.56     7             not determined
Sm–Sm  6.64–6.81     6             not determined
Sm–Sm  6.94–7.13     5             not determined
Sm–Sm  7.16–7.36     26            not determined
Sm–Sm  7.37–7.56     51            not determined
Sm–Sm  7.60–7.73     22            not determined

No Monte Carlo for polymorph F2, as the fit doesn't determine the couplings: the nearest pair's is undetermined, or its error is over half of the largest
range of the orders' energies, a spin, over k_B (K): 110

The lowest order after its own relaxation in r²SCAN+U+D4, polymorph F2
state         atoms  volume (Å³ an atom)  space group  E (eV)         gap (eV)  moments (μB)
lowest order  52     32.3                 P1           -452107.43599  0.0       Sm |m| 5.11 to 5.94

The calculations on polymorph F2 stopped here
The hybrid's relaxation didn't end.

### Limits

An order is the lowest only among the collinear ones that were tried, and on the one state of the open shells that they started from. Any temperature is for classical spins with fitted couplings. For an open f shell that isn't half filled, those leave out the shell's large anisotropy, and the temperature is no prediction.

## Thermal expansion and heat capacity of polymorph F2

The potential here is PET-MAD (pet-mad-s v1.6.0), an open one that learned r²SCAN and covers these elements. It has no spin–orbit coupling, and no bar covers that. Po is given a mass of 208.98, and the heat and damage of radioactive decay are left out.

A harmonic crystal doesn't expand. A real one does because its frequencies change with strain, so that straining it can lower the phonons' free energy at the cost of some elastic energy. Two routes are taken. The first expands to first order about the static structure, which gives every direction. The second finds the least of the free energy over several volumes, which also gives the bulk modulus against temperature, but it keeps the static shape of the cell at each volume. Neither includes the change of frequency that the phonons' own amplitudes bring.

Polymorph F2 is an ensemble of orderings. The values are for ordering F2-1 (P1, 52 atoms) and ordering F2-5 (P1, 52 atoms), which stand for 91% and 9% of its weight at 300 K, each for itself and for any uncalculated orderings that are assigned to it. Its values are their averages with those weights, scaled to add up to one, at every temperature, and a spread is their weighted standard deviation. Each is a periodic ordering, so disorder within a crystal isn't included.

### Ordering F2-1

The ordering (P1, 52 atoms) was taken from DFT and relaxed again in PET-MAD, since phonons need a structure at rest in the forces that are used. Its volume went from 30.882 to 28.364 Å³ per atom, a change of −8.2%, and the furthest that an atom moved within the cell was 0.677 Å. The conventional cell is then a = 8.452, b = 8.433 and c = 24.253 Å, with α = 79.9°, β = 85.0° and γ = 60.1°.

The force constants come from moving each of the 52 atoms of the primitive cell by ±0.02 Å along three axes, in a supercell of 364 atoms whose shortest repeat is 22.3 Å. On a mesh of 10×10×4 wave vectors, which avoids Γ, the frequencies reach 9.05 THz and average 3.59 THz. The lowest is 0.14 THz, so none is imaginary.

The mesh's modes are spread as follows, per atom of the crystal. Each mode is divided among the elements by their shares of its kinetic energy.

| Frequency (THz) | All | P | Ca | Sm | Po |
| --- | --- | --- | --- | --- | --- |
| 0.00 to 0.30 | 0.0014 | 0.0001 | 0.0000 | 0.0006 | 0.0007 |
| 0.30 to 0.60 | 0.0177 | 0.0005 | 0.0002 | 0.0056 | 0.0114 |
| 0.60 to 0.90 | 0.1130 | 0.0018 | 0.0006 | 0.0321 | 0.0784 |
| 0.90 to 1.21 | 0.1878 | 0.0036 | 0.0011 | 0.0742 | 0.1089 |
| 1.21 to 1.51 | 0.2145 | 0.0042 | 0.0010 | 0.0820 | 0.1274 |
| 1.51 to 1.81 | 0.1848 | 0.0043 | 0.0012 | 0.0814 | 0.0979 |
| 1.81 to 2.11 | 0.1752 | 0.0051 | 0.0011 | 0.0871 | 0.0819 |
| 2.11 to 2.41 | 0.1280 | 0.0040 | 0.0010 | 0.0658 | 0.0571 |
| 2.41 to 2.71 | 0.2275 | 0.0064 | 0.0023 | 0.1232 | 0.0956 |
| 2.71 to 3.02 | 0.2173 | 0.0052 | 0.0019 | 0.1203 | 0.0899 |
| 3.02 to 3.32 | 0.2379 | 0.0044 | 0.0040 | 0.1645 | 0.0650 |
| 3.32 to 3.62 | 0.1951 | 0.0024 | 0.0033 | 0.1258 | 0.0636 |
| 3.62 to 3.92 | 0.1268 | 0.0053 | 0.0335 | 0.0646 | 0.0235 |
| 3.92 to 4.22 | 0.1145 | 0.0036 | 0.0291 | 0.0625 | 0.0193 |
| 4.22 to 4.52 | 0.0342 | 0.0019 | 0.0179 | 0.0131 | 0.0013 |
| 4.52 to 4.83 | 0.0350 | 0.0021 | 0.0285 | 0.0042 | 0.0003 |
| 4.83 to 5.13 | 0.0662 | 0.0044 | 0.0577 | 0.0040 | 0.0001 |
| 5.13 to 5.43 | 0.0308 | 0.0021 | 0.0230 | 0.0054 | 0.0002 |
| 5.43 to 5.73 | 0.0235 | 0.0212 | 0.0010 | 0.0012 | 0.0000 |
| 5.73 to 6.03 | 0.0719 | 0.0635 | 0.0053 | 0.0031 | 0.0000 |
| 6.03 to 6.33 | 0.0923 | 0.0816 | 0.0068 | 0.0039 | 0.0001 |
| 6.33 to 6.63 | 0.0819 | 0.0734 | 0.0045 | 0.0040 | 0.0001 |
| 6.63 to 6.94 | 0.1065 | 0.0967 | 0.0041 | 0.0056 | 0.0001 |
| 6.94 to 7.24 | 0.0842 | 0.0779 | 0.0012 | 0.0049 | 0.0001 |
| 7.24 to 7.54 | 0.0196 | 0.0188 | 0.0001 | 0.0007 | 0.0000 |
| 7.54 to 7.84 | 0.0265 | 0.0250 | 0.0002 | 0.0013 | 0.0000 |
| 7.84 to 8.14 | 0.0915 | 0.0835 | 0.0002 | 0.0078 | 0.0000 |
| 8.14 to 8.44 | 0.0269 | 0.0248 | 0.0001 | 0.0021 | 0.0000 |
| 8.44 to 8.75 | 0.0254 | 0.0239 | 0.0000 | 0.0015 | 0.0000 |
| 8.75 to 9.05 | 0.0419 | 0.0404 | 0.0000 | 0.0016 | 0.0000 |

#### Heat capacity and entropy

With x = hν/kT, a mode adds k·x²eˣ/(eˣ − 1)² to the heat capacity, k[x/(eˣ − 1) − ln(1 − e⁻ˣ)] to the entropy, and hν/2 + kT ln(1 − e⁻ˣ) to the free energy. These are averaged over the mesh, and given per atom. The mean square frequency is 17.65 THz², which corresponds to a Debye temperature of (h/k)·√(5⟨ν²⟩/3) = 260 K.

| T (K) | Free energy (meV) | Energy (meV) | Entropy (k) | Cv (k) | Cv (J/(g K)) |
| --- | --- | --- | --- | --- | --- |
| 0 | 22.28 | 22.28 | 0.0000 | 0.0000 | 0.0000 |
| 30 | 21.90 | 23.11 | 0.4661 | 0.8494 | 0.0534 |
| 40 | 21.37 | 23.99 | 0.7591 | 1.1939 | 0.0750 |
| 50 | 20.59 | 25.15 | 1.0572 | 1.4785 | 0.0929 |
| 75 | 17.54 | 28.92 | 1.7608 | 1.9852 | 0.1247 |
| 100 | 13.07 | 33.56 | 2.3783 | 2.2980 | 0.1444 |
| 125 | 7.35 | 38.74 | 2.9139 | 2.4955 | 0.1568 |
| 150 | 0.56 | 44.26 | 3.3811 | 2.6242 | 0.1648 |
| 200 | −15.75 | 55.93 | 4.1587 | 2.7719 | 0.1741 |
| 250 | −35.06 | 68.05 | 4.7864 | 2.8485 | 0.1789 |
| 300 | −56.84 | 80.43 | 5.3099 | 2.8925 | 0.1817 |
| 350 | −80.71 | 92.95 | 5.7580 | 2.9200 | 0.1834 |
| 400 | −106.38 | 105.58 | 6.1492 | 2.9382 | 0.1846 |
| 450 | −133.64 | 118.27 | 6.4961 | 2.9509 | 0.1854 |
| 500 | −162.31 | 131.00 | 6.8075 | 2.9601 | 0.1859 |
| 600 | −223.37 | 156.57 | 7.3483 | 2.9721 | 0.1867 |
| 700 | −288.72 | 182.21 | 7.8071 | 2.9794 | 0.1872 |
| 800 | −357.75 | 207.91 | 8.2052 | 2.9842 | 0.1875 |
| 900 | −430.00 | 233.64 | 8.5569 | 2.9875 | 0.1877 |
| 1000 | −505.12 | 259.39 | 8.8718 | 2.9899 | 0.1878 |

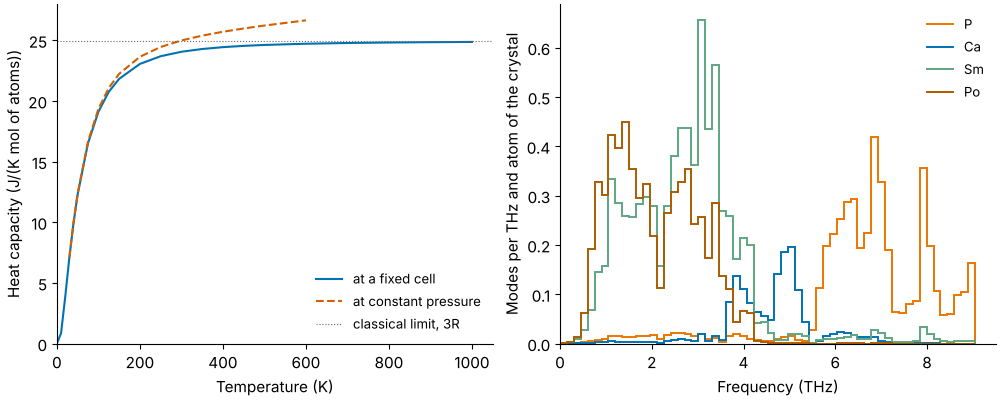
The lattice's heat capacity in ordering F2-1 (left), and the density of the phonons from which it comes, divided among the elements by their shares of each mode's kinetic energy (right). The curve at constant pressure ends before the strain from warming passes 1.7% in the mean or 3% in one direction.

#### Stiffness

The cell was strained by ±0.6% in each of the six Voigt directions, with shears as engineering strains, and its atoms were relaxed each time. x, y and z are the Cartesian axes in which the conventional cell's unit vectors are a = (1.000, 0.004, 0.003), b = (0.496, 0.869, 0.004), c = (0.084, 0.149, 0.985). Stresses are in GPa, and positive in tension.

| Strain | xx | yy | zz | yz | xz | xy | Energy (meV/atom) | Largest shift (Å) |
| --- | --- | --- | --- | --- | --- | --- | --- | --- |
| +xx | 0.393 | 0.156 | 0.101 | −0.025 | −0.005 | −0.033 | 0.211 | 0.086 |
| −xx | −0.405 | −0.187 | −0.143 | 0.030 | 0.010 | 0.019 | 0.215 | 0.058 |
| +yy | 0.165 | 0.444 | 0.164 | 0.014 | −0.004 | −0.018 | 0.237 | 0.041 |
| −yy | −0.178 | −0.461 | −0.181 | −0.017 | 0.004 | 0.018 | 0.243 | 0.036 |
| +zz | 0.099 | 0.154 | 0.300 | −0.011 | −0.004 | −0.036 | 0.168 | 0.086 |
| −zz | −0.140 | −0.183 | −0.364 | 0.007 | 0.001 | 0.026 | 0.190 | 0.046 |
| +yz | −0.030 | 0.013 | −0.014 | 0.204 | 0.020 | −0.005 | 0.109 | 0.022 |
| −yz | 0.025 | −0.019 | 0.003 | −0.205 | −0.020 | 0.004 | 0.109 | 0.022 |
| +xz | −0.009 | −0.005 | −0.008 | 0.020 | 0.218 | −0.025 | 0.116 | 0.020 |
| −xz | 0.007 | 0.002 | −0.003 | −0.019 | −0.218 | 0.025 | 0.116 | 0.020 |
| +xy | −0.024 | −0.017 | −0.032 | −0.004 | −0.025 | 0.124 | 0.066 | 0.024 |
| −xy | 0.028 | 0.018 | 0.026 | 0.005 | 0.025 | −0.126 | 0.067 | 0.023 |

Each column of the stiffness is the difference between two such stresses over 0.012. So C₁₁ = (0.393 − (−0.405))/0.012 = 66.5 GPa. Making the matrix symmetric and giving it the relaxed structure's symmetry changes no entry by more than 0.4 GPa.

| C (GPa) | xx | yy | zz | yz | xz | xy |
| --- | --- | --- | --- | --- | --- | --- |
| xx | 66.5 | 28.6 | 20.1 | −4.6 | −1.3 | −4.3 |
| yy | 28.6 | 75.4 | 28.4 | 2.6 | −0.7 | −2.9 |
| zz | 20.1 | 28.4 | 55.4 | −1.5 | −0.4 | −5.0 |
| yz | −4.6 | 2.6 | −1.5 | 34.1 | 3.3 | −0.7 |
| xz | −1.3 | −0.7 | −0.4 | 3.3 | 36.4 | −4.1 |
| xy | −4.3 | −2.9 | −5.0 | −0.7 | −4.1 | 20.9 |

Its least eigenvalue is 19.0 GPa, so it resists every strain. Its inverse is the compliance S, and one over the sum of S's upper left nine entries is the static bulk modulus under even pressure, 36.8 GPa.

#### Grüneisen parameters

The force constants were calculated again in each of the twelve strained cells. A mode with eigenvector e and angular frequency ω then has γᵢ = −⟨e|∂D/∂εᵢ|e⟩/(2ω²) = −∂ln ω/∂εᵢ, where D is the dynamical matrix, and its volume parameter is the mean of γ along x, y and z. The optical modes at Γ are these. Modes within 0.005 THz share their mean. No separate long-range electric term is added to the phonons, so the splitting of longitudinal from transverse optical modes is missing at Γ and rough near it.

| Mode | THz | Mostly | γ xx | γ yy | γ zz | γ volume |
| --- | --- | --- | --- | --- | --- | --- |
| 4 | 0.51 | Po 88% | 26.50 | 19.13 | 27.87 | 24.50 |
| 5 | 0.59 | Po 82% | 7.37 | 11.18 | 3.66 | 7.40 |
| 6 | 0.70 | Po 76% | −11.38 | 4.73 | 9.86 | 1.07 |
| 7 | 0.72 | Po 61% | 2.31 | 3.09 | 5.41 | 3.60 |
| 8 | 0.78 | Po 61% | −19.44 | 8.49 | 8.17 | −0.93 |
| 9 | 0.80 | Po 56% | −17.35 | −0.99 | 8.12 | −3.41 |
| 10 | 0.88 | Po 58% | −11.30 | 3.43 | 5.92 | −0.65 |
| 11 | 0.93 | Po 56% | −2.29 | 1.11 | 4.95 | 1.26 |
| 12 | 1.01 | Po 74% | 2.74 | 3.26 | 2.55 | 2.85 |
| 13 | 1.03 | Po 55% | −6.76 | 2.03 | 2.60 | −0.71 |
| 14 | 1.06 | Po 54% | −0.87 | 1.90 | 2.92 | 1.32 |
| 15 | 1.09 | Po 49% | −8.30 | −2.17 | 3.20 | −2.42 |
| 16 | 1.11 | Po 51% | −7.77 | −0.02 | 4.25 | −1.18 |
| 17 | 1.13 | Sm 48% | −9.22 | −0.07 | 2.99 | −2.10 |
| 18 | 1.14 | Po 52% | −1.91 | 2.39 | 3.46 | 1.31 |
| 19 | 1.17 | Po 52% | −2.42 | 1.27 | 2.56 | 0.47 |
| 20 | 1.19 | Po 50% | −2.64 | −0.36 | 4.70 | 0.57 |
| 21 | 1.25 | Sm 51% | −6.46 | −1.30 | 3.99 | −1.26 |
| 22 | 1.28 | Po 60% | 0.15 | 0.13 | 1.90 | 0.73 |
| 23 | 1.33 | Po 54% | −3.04 | 2.13 | 2.16 | 0.42 |
| 24 | 1.35 | Po 55% | −1.39 | −0.54 | 0.65 | −0.43 |
| 25 | 1.36 | Po 61% | −0.35 | 1.26 | 1.84 | 0.92 |
| 26 | 1.40 | Po 60% | −0.68 | 1.40 | 2.40 | 1.04 |
| 27 | 1.41 | Po 68% | 0.35 | 2.09 | 1.41 | 1.29 |
| 28 | 1.43 | Po 60% | −1.96 | −1.13 | 2.34 | −0.25 |
| 29 | 1.48 | Po 59% | −0.77 | 0.83 | 2.13 | 0.73 |
| 30 | 1.52 | Po 67% | −0.22 | 1.02 | 1.46 | 0.76 |
| 31 | 1.54 | Po 63% | 0.80 | 2.45 | 1.42 | 1.56 |
| 32 | 1.58 | Po 48% | −1.58 | 1.51 | 2.24 | 0.73 |
| 33 | 1.60 | Po 52% | 0.11 | 2.00 | 1.07 | 1.06 |
| 34 | 1.64 | Sm 62% | −1.39 | 1.23 | 3.48 | 1.10 |
| 35 | 1.66 | Po 62% | 1.59 | 2.16 | −0.06 | 1.23 |
| 36 | 1.67 | Sm 63% | −1.69 | 0.73 | 3.28 | 0.77 |
| 37 | 1.72 | Po 56% | −1.07 | 2.60 | 2.03 | 1.19 |
| 38 | 1.78 | Po 50% | 0.06 | 1.45 | 0.23 | 0.58 |
| 39 | 1.80 | Po 54% | −0.39 | 2.35 | 0.97 | 0.98 |
| 40 | 1.89 | Po 53% | 0.88 | 3.14 | 0.25 | 1.42 |
| 41 | 1.89 | Po 55% | 1.43 | 1.70 | 0.32 | 1.15 |
| 42 | 1.92 | Po 56% | 1.25 | 1.46 | 1.39 | 1.36 |
| 43 | 1.93 | Sm 55% | −0.14 | −0.48 | 2.31 | 0.56 |
| 44 | 1.96 | Sm 56% | 0.54 | 0.38 | 1.94 | 0.95 |
| 45 | 1.97 | Po 68% | 1.21 | 1.38 | 2.99 | 1.86 |
| 46 | 1.99 | Sm 57% | −1.26 | 1.51 | 2.19 | 0.81 |
| 47 | 2.12 | Sm 63% | 0.47 | 1.25 | 4.03 | 1.92 |
| 48 | 2.18 | Po 57% | 0.55 | 1.14 | 2.41 | 1.37 |
| 49 | 2.21 | Po 52% | 0.29 | 1.35 | 0.59 | 0.74 |
| 50 | 2.30 | Po 68% | 1.40 | 1.75 | 3.51 | 2.22 |
| 51 | 2.32 | Sm 53% | 0.55 | 1.37 | 2.73 | 1.55 |
| 52 | 2.35 | Po 58% | −0.35 | 1.74 | 2.80 | 1.40 |
| 53 | 2.41 | Po 54% | −0.48 | 1.20 | 2.37 | 1.03 |
| 54 | 2.43 | Po 54% | −0.99 | 2.01 | 2.26 | 1.09 |
| 55 | 2.47 | Sm 48% | −0.80 | 0.49 | 2.19 | 0.62 |
| 56 | 2.51 | Po 53% | −0.08 | 1.44 | 2.35 | 1.24 |
| 57 | 2.54 | Po 59% | 0.36 | 1.81 | 2.62 | 1.60 |
| 58 | 2.57 | Sm 51% | 0.50 | 1.92 | 1.75 | 1.39 |
| 59 | 2.59 | Sm 55% | −0.06 | 0.47 | 2.31 | 0.90 |
| 60 | 2.61 | Sm 61% | 1.41 | 1.81 | 1.77 | 1.66 |
| 61 | 2.64 | Sm 64% | 0.97 | 1.64 | 1.99 | 1.53 |
| 62 | 2.65 | Sm 62% | 1.17 | 1.16 | 1.66 | 1.33 |
| 63 | 2.67 | Sm 57% | 1.40 | 1.76 | 1.42 | 1.53 |
| 64 | 2.68 | Sm 53% | 1.37 | 1.81 | 1.80 | 1.66 |
| 65 | 2.69 | Sm 58% | 0.49 | 0.93 | 1.64 | 1.02 |
| 66 | 2.69 | Sm 61% | 0.66 | 2.16 | 1.32 | 1.38 |
| 67 | 2.71 | Sm 67% | 1.12 | 1.84 | 1.53 | 1.50 |
| 68 | 2.75 | Sm 49% | 0.33 | 2.21 | 2.38 | 1.64 |
| 69 | 2.78 | Sm 51% | 0.48 | 1.38 | 1.73 | 1.20 |
| 70 | 2.81 | Sm 57% | 1.74 | 1.75 | 1.07 | 1.52 |
| 71 | 2.85 | Sm 63% | −0.22 | 1.02 | 2.50 | 1.10 |
| 72 | 2.86 | Sm 59% | 0.38 | 1.09 | 1.86 | 1.11 |
| 73 | 2.90 | Po 59% | 0.40 | 1.87 | 1.96 | 1.41 |
| 74 | 2.92 | Sm 67% | 1.31 | 1.62 | 2.34 | 1.76 |
| 75 | 2.94 | Sm 72% | 0.85 | 2.30 | 1.94 | 1.70 |
| 76 | 2.97 | Sm 75% | 1.40 | 1.24 | 1.61 | 1.42 |
| 77 | 3.00 | Sm 61% | 0.56 | 1.16 | 1.38 | 1.04 |
| 78 | 3.01 | Sm 63% | 0.56 | 1.50 | 1.40 | 1.15 |
| 79 | 3.07 | Sm 55% | 0.52 | 1.00 | 1.81 | 1.11 |
| 80 | 3.09 | Sm 65% | 1.00 | 1.37 | 1.87 | 1.41 |
| 81 | 3.11 | Sm 76% | 0.99 | 1.52 | 1.74 | 1.41 |
| 82 | 3.13 | Sm 58% | 1.12 | 1.18 | 1.81 | 1.37 |
| 83 | 3.15 | Sm 60% | 0.71 | 1.40 | 2.25 | 1.45 |
| 84 | 3.16 | Sm 73% | 0.95 | 1.35 | 1.97 | 1.43 |
| 85 | 3.18 | Sm 72% | 1.04 | 1.30 | 2.36 | 1.57 |
| 86 | 3.20 | Sm 76% | 1.21 | 1.47 | 1.79 | 1.49 |
| 87 | 3.22 | Sm 73% | 0.99 | 0.98 | 2.03 | 1.33 |
| 88 | 3.24 | Sm 66% | 1.23 | 1.79 | 1.87 | 1.63 |
| 89 | 3.27 | Sm 70% | 1.15 | 1.69 | 1.93 | 1.59 |
| 90 | 3.27 | Sm 67% | 1.15 | 1.69 | 1.93 | 1.59 |
| 91 | 3.29 | Sm 66% | 1.32 | 1.29 | 2.11 | 1.57 |
| 92 | 3.32 | Sm 60% | 1.48 | 1.71 | 2.52 | 1.90 |
| 93 | 3.34 | Sm 64% | 1.30 | 1.97 | 2.96 | 2.08 |
| 94 | 3.35 | Sm 69% | 0.14 | 1.50 | 2.53 | 1.39 |
| 95 | 3.38 | Sm 65% | 1.13 | 1.38 | 2.28 | 1.60 |
| 96 | 3.42 | Sm 56% | 1.18 | 1.34 | 1.85 | 1.46 |
| 97 | 3.46 | Sm 68% | 1.89 | 1.93 | 2.88 | 2.23 |
| 98 | 3.56 | Sm 58% | 0.95 | 1.01 | 1.64 | 1.20 |
| 99 | 3.60 | Sm 53% | 1.30 | 2.12 | 1.89 | 1.77 |
| 100 | 3.65 | Sm 63% | 0.32 | 1.57 | 1.91 | 1.27 |
| 101 | 3.69 | Sm 66% | 0.40 | 0.38 | 3.06 | 1.28 |
| 102 | 3.71 | Ca 48% | 0.82 | 1.12 | 2.03 | 1.32 |
| 103 | 3.74 | Sm 50% | 0.39 | 1.31 | 2.40 | 1.37 |
| 104 | 3.75 | Sm 70% | 0.12 | 0.86 | 2.42 | 1.13 |
| 105 | 3.76 | Sm 67% | 0.27 | 0.91 | 3.51 | 1.56 |
| 106 | 3.89 | Ca 88% | 0.94 | 1.29 | 0.97 | 1.07 |
| 107 | 3.92 | Ca 87% | 1.50 | 0.76 | 1.16 | 1.14 |
| 108 | 3.94 | Sm 60% | 1.33 | 1.84 | 1.93 | 1.70 |
| 109 | 3.95 | Ca 73% | 0.89 | 1.56 | 1.21 | 1.22 |
| 110 | 4.16 | Sm 74% | 1.95 | 1.95 | 2.10 | 2.00 |
| 111 | 4.18 | Sm 73% | 1.01 | 2.35 | 1.03 | 1.46 |
| 112 | 4.22 | Sm 75% | 1.62 | 2.06 | 1.50 | 1.72 |
| 113 | 4.61 | Sm 91% | 0.29 | 0.50 | 2.87 | 1.22 |
| 114 | 4.82 | Ca 92% | 0.33 | 1.05 | 1.89 | 1.09 |
| 115 | 4.93 | Ca 93% | 0.67 | 1.28 | 1.31 | 1.09 |
| 116 | 4.95 | Ca 93% | 1.30 | 0.75 | 1.11 | 1.05 |
| 117 | 5.14 | Ca 89% | 1.21 | 1.11 | 0.96 | 1.09 |
| 118 | 5.20 | Ca 89% | 1.25 | 1.41 | 1.05 | 1.23 |
| 119 | 5.20 | Ca 90% | 1.25 | 1.41 | 1.05 | 1.23 |
| 120 | 5.40 | Ca 61% | 0.78 | 1.04 | 0.57 | 0.80 |
| 121 | 5.57 | P 88% | 0.82 | 2.10 | 1.23 | 1.38 |
| 122 | 5.66 | P 90% | 2.44 | 2.36 | 2.27 | 2.36 |
| 123 | 5.78 | P 80% | 1.09 | 1.76 | 1.88 | 1.57 |
| 124 | 5.84 | P 90% | 0.84 | 2.14 | 1.86 | 1.61 |
| 125 | 5.87 | P 84% | 0.70 | 2.52 | 1.93 | 1.72 |
| 126 | 5.92 | P 95% | 0.92 | 1.71 | 1.77 | 1.47 |
| 127 | 5.96 | P 95% | 1.17 | 1.21 | 1.77 | 1.38 |
| 128 | 6.13 | P 86% | 0.38 | 1.66 | 1.85 | 1.29 |
| 129 | 6.20 | P 86% | 1.45 | 0.89 | 1.82 | 1.39 |
| 130 | 6.22 | P 85% | 0.96 | 1.60 | 1.78 | 1.45 |
| 131 | 6.36 | P 80% | 0.94 | 1.22 | 0.92 | 1.03 |
| 132 | 6.47 | P 91% | 0.12 | 1.19 | 0.86 | 0.72 |
| 133 | 6.51 | P 92% | 0.30 | 0.73 | 1.19 | 0.74 |
| 134 | 6.56 | P 91% | 0.82 | 1.26 | 0.90 | 0.99 |
| 135 | 6.86 | P 91% | 0.57 | 0.74 | 0.92 | 0.74 |
| 136 | 6.90 | P 89% | 0.81 | 0.21 | 1.42 | 0.81 |
| 137 | 6.93 | P 90% | 0.11 | 0.91 | 1.23 | 0.75 |
| 138 | 6.95 | P 90% | 0.21 | 0.98 | 1.33 | 0.84 |
| 139 | 7.01 | P 91% | 0.52 | 0.63 | 1.12 | 0.76 |
| 140 | 7.09 | P 91% | 0.68 | 0.77 | 1.11 | 0.85 |
| 141 | 7.15 | P 91% | 0.56 | 1.03 | 0.94 | 0.84 |
| 142 | 7.21 | P 94% | 0.12 | 0.88 | 0.87 | 0.62 |
| 143 | 7.28 | P 94% | −0.13 | 0.34 | 1.25 | 0.49 |
| 144 | 7.32 | P 94% | −0.09 | 0.50 | 1.15 | 0.52 |
| 145 | 7.52 | P 97% | −0.49 | 0.16 | 1.19 | 0.28 |
| 146 | 7.63 | P 97% | 0.33 | 0.38 | 1.38 | 0.70 |
| 147 | 7.69 | P 96% | −0.99 | 1.23 | 1.25 | 0.50 |
| 148 | 7.83 | P 90% | 1.25 | 1.72 | 0.83 | 1.27 |
| 149 | 7.89 | P 90% | 1.53 | 1.66 | 0.99 | 1.39 |
| 150 | 7.96 | P 91% | 1.28 | 1.39 | 0.69 | 1.12 |
| 151 | 8.14 | P 91% | 1.14 | 2.23 | 0.63 | 1.33 |
| 152 | 8.22 | P 91% | 1.52 | 2.17 | 0.72 | 1.47 |
| 153 | 8.38 | P 93% | 0.44 | 1.08 | 0.13 | 0.55 |
| 154 | 8.81 | P 96% | 0.78 | 0.52 | 0.87 | 0.72 |
| 155 | 8.99 | P 97% | 0.35 | 1.15 | 0.90 | 0.80 |
| 156 | 9.05 | P 97% | 0.16 | 0.96 | 0.78 | 0.63 |

Over the whole mesh, with the branches numbered by frequency at each wave vector:

| Branch | Range (THz) | Mean γ | Its standard deviation | Heat capacity at 300 K (k) | Mostly |
| --- | --- | --- | --- | --- | --- |
| 1 | 0.14 to 0.73 | 8.32 | 3.44 | 0.999 | Po 73% |
| 2 | 0.15 to 0.79 | 4.02 | 2.95 | 0.999 | Po 70% |
| 3 | 0.23 to 0.86 | 3.80 | 4.45 | 0.999 | Po 67% |
| 4 | 0.51 to 0.90 | 3.02 | 3.72 | 0.999 | Po 68% |
| 5 | 0.55 to 0.92 | 1.60 | 2.59 | 0.999 | Po 69% |
| 6 | 0.59 to 0.98 | 1.34 | 2.09 | 0.998 | Po 66% |
| 7 | 0.66 to 1.01 | 1.87 | 1.91 | 0.998 | Po 72% |
| 8 | 0.71 to 1.04 | 1.19 | 2.38 | 0.998 | Po 68% |
| 9 | 0.79 to 1.06 | 0.19 | 1.53 | 0.998 | Po 60% |
| 10 | 0.80 to 1.11 | 0.49 | 0.95 | 0.998 | Po 59% |
| 11 | 0.89 to 1.13 | 0.62 | 0.81 | 0.998 | Po 58% |
| 12 | 0.96 to 1.15 | 0.90 | 1.08 | 0.997 | Po 56% |
| 13 | 1.01 to 1.17 | 1.08 | 1.15 | 0.997 | Po 55% |
| 14 | 1.04 to 1.19 | 0.62 | 0.89 | 0.997 | Po 55% |
| 15 | 1.09 to 1.22 | 0.52 | 0.81 | 0.997 | Po 53% |
| 16 | 1.11 to 1.24 | 0.58 | 0.71 | 0.997 | Po 55% |
| 17 | 1.13 to 1.26 | 0.49 | 0.76 | 0.997 | Po 56% |
| 18 | 1.15 to 1.28 | 0.67 | 0.82 | 0.997 | Po 55% |
| 19 | 1.18 to 1.30 | 0.74 | 0.83 | 0.997 | Po 55% |
| 20 | 1.19 to 1.32 | 0.83 | 0.51 | 0.997 | Po 56% |
| 21 | 1.23 to 1.35 | 0.79 | 0.58 | 0.996 | Po 57% |
| 22 | 1.28 to 1.39 | 0.82 | 0.74 | 0.996 | Po 59% |
| 23 | 1.31 to 1.42 | 0.67 | 0.59 | 0.996 | Po 60% |
| 24 | 1.33 to 1.44 | 0.78 | 0.53 | 0.996 | Po 61% |
| 25 | 1.36 to 1.46 | 0.68 | 0.40 | 0.996 | Po 62% |
| 26 | 1.39 to 1.49 | 0.60 | 0.37 | 0.996 | Po 63% |
| 27 | 1.42 to 1.51 | 0.54 | 0.40 | 0.995 | Po 63% |
| 28 | 1.43 to 1.54 | 0.66 | 0.43 | 0.995 | Po 63% |
| 29 | 1.47 to 1.59 | 0.59 | 0.36 | 0.995 | Po 60% |
| 30 | 1.50 to 1.62 | 0.50 | 0.41 | 0.995 | Po 59% |
| 31 | 1.54 to 1.66 | 0.71 | 0.53 | 0.995 | Po 57% |
| 32 | 1.56 to 1.67 | 0.81 | 0.43 | 0.994 | Po 52% |
| 33 | 1.58 to 1.70 | 1.03 | 0.52 | 0.994 | Po 51% |
| 34 | 1.64 to 1.73 | 1.08 | 0.37 | 0.994 | Sm 50% |
| 35 | 1.65 to 1.76 | 0.97 | 0.36 | 0.994 | Sm 48% |
| 36 | 1.67 to 1.79 | 0.85 | 0.47 | 0.994 | Po 48% |
| 37 | 1.70 to 1.83 | 0.98 | 0.38 | 0.993 | Po 52% |
| 38 | 1.78 to 1.85 | 1.21 | 0.33 | 0.993 | Po 53% |
| 39 | 1.79 to 1.88 | 1.21 | 0.23 | 0.993 | Po 55% |
| 40 | 1.85 to 1.90 | 1.15 | 0.24 | 0.993 | Po 53% |
| 41 | 1.87 to 1.93 | 1.19 | 0.24 | 0.992 | Sm 49% |
| 42 | 1.89 to 1.95 | 1.14 | 0.23 | 0.992 | Sm 49% |
| 43 | 1.93 to 2.00 | 1.28 | 0.25 | 0.992 | Sm 53% |
| 44 | 1.94 to 2.03 | 1.28 | 0.27 | 0.992 | Sm 53% |
| 45 | 1.98 to 2.07 | 1.18 | 0.32 | 0.991 | Sm 53% |
| 46 | 1.99 to 2.11 | 1.33 | 0.27 | 0.991 | Sm 54% |
| 47 | 2.03 to 2.15 | 1.28 | 0.25 | 0.991 | Sm 56% |
| 48 | 2.11 to 2.24 | 1.19 | 0.20 | 0.990 | Sm 56% |
| 49 | 2.18 to 2.30 | 1.07 | 0.23 | 0.989 | Sm 56% |
| 50 | 2.24 to 2.34 | 1.46 | 0.42 | 0.989 | Po 53% |
| 51 | 2.31 to 2.37 | 0.93 | 0.37 | 0.988 | Sm 49% |
| 52 | 2.34 to 2.39 | 1.09 | 0.39 | 0.988 | Sm 50% |
| 53 | 2.37 to 2.42 | 1.10 | 0.34 | 0.988 | Sm 51% |
| 54 | 2.40 to 2.46 | 1.04 | 0.22 | 0.988 | Sm 53% |
| 55 | 2.42 to 2.48 | 1.11 | 0.19 | 0.987 | Sm 54% |
| 56 | 2.44 to 2.52 | 1.18 | 0.16 | 0.987 | Sm 53% |
| 57 | 2.48 to 2.55 | 1.24 | 0.18 | 0.987 | Sm 55% |
| 58 | 2.50 to 2.57 | 1.14 | 0.19 | 0.986 | Sm 52% |
| 59 | 2.53 to 2.60 | 1.13 | 0.24 | 0.986 | Sm 53% |
| 60 | 2.55 to 2.62 | 1.14 | 0.21 | 0.986 | Sm 54% |
| 61 | 2.57 to 2.66 | 1.17 | 0.18 | 0.986 | Sm 54% |
| 62 | 2.61 to 2.68 | 1.27 | 0.18 | 0.985 | Sm 55% |
| 63 | 2.62 to 2.69 | 1.32 | 0.17 | 0.985 | Sm 57% |
| 64 | 2.66 to 2.70 | 1.27 | 0.15 | 0.985 | Sm 58% |
| 65 | 2.68 to 2.73 | 1.31 | 0.15 | 0.985 | Sm 53% |
| 66 | 2.70 to 2.75 | 1.34 | 0.18 | 0.984 | Sm 54% |
| 67 | 2.71 to 2.78 | 1.32 | 0.13 | 0.984 | Sm 54% |
| 68 | 2.74 to 2.81 | 1.39 | 0.17 | 0.984 | Sm 53% |
| 69 | 2.76 to 2.83 | 1.43 | 0.17 | 0.983 | Sm 52% |
| 70 | 2.79 to 2.85 | 1.53 | 0.23 | 0.983 | Sm 54% |
| 71 | 2.81 to 2.87 | 1.56 | 0.24 | 0.983 | Sm 54% |
| 72 | 2.85 to 2.89 | 1.64 | 0.18 | 0.983 | Sm 53% |
| 73 | 2.86 to 2.91 | 1.66 | 0.19 | 0.982 | Sm 53% |
| 74 | 2.88 to 2.94 | 1.67 | 0.15 | 0.982 | Sm 55% |
| 75 | 2.90 to 2.99 | 1.61 | 0.17 | 0.982 | Sm 60% |
| 76 | 2.96 to 3.03 | 1.47 | 0.13 | 0.981 | Sm 64% |
| 77 | 3.00 to 3.06 | 1.26 | 0.15 | 0.981 | Sm 65% |
| 78 | 3.01 to 3.08 | 1.29 | 0.16 | 0.980 | Sm 66% |
| 79 | 3.06 to 3.10 | 1.27 | 0.19 | 0.980 | Sm 69% |
| 80 | 3.07 to 3.12 | 1.29 | 0.17 | 0.980 | Sm 69% |
| 81 | 3.10 to 3.13 | 1.31 | 0.12 | 0.980 | Sm 70% |
| 82 | 3.11 to 3.15 | 1.29 | 0.13 | 0.979 | Sm 69% |
| 83 | 3.13 to 3.16 | 1.29 | 0.13 | 0.979 | Sm 70% |
| 84 | 3.14 to 3.19 | 1.34 | 0.12 | 0.979 | Sm 71% |
| 85 | 3.16 to 3.21 | 1.42 | 0.13 | 0.979 | Sm 72% |
| 86 | 3.19 to 3.23 | 1.47 | 0.11 | 0.978 | Sm 73% |
| 87 | 3.21 to 3.27 | 1.59 | 0.15 | 0.978 | Sm 70% |
| 88 | 3.23 to 3.32 | 1.83 | 0.21 | 0.977 | Sm 65% |
| 89 | 3.25 to 3.36 | 1.64 | 0.19 | 0.977 | Sm 65% |
| 90 | 3.27 to 3.37 | 1.63 | 0.23 | 0.977 | Sm 65% |
| 91 | 3.29 to 3.38 | 1.54 | 0.18 | 0.976 | Sm 64% |
| 92 | 3.32 to 3.40 | 1.74 | 0.25 | 0.976 | Sm 65% |
| 93 | 3.33 to 3.43 | 1.81 | 0.17 | 0.976 | Sm 65% |
| 94 | 3.35 to 3.46 | 1.67 | 0.15 | 0.976 | Sm 66% |
| 95 | 3.38 to 3.48 | 1.78 | 0.16 | 0.975 | Sm 66% |
| 96 | 3.41 to 3.49 | 1.80 | 0.22 | 0.975 | Sm 63% |
| 97 | 3.46 to 3.52 | 1.97 | 0.17 | 0.974 | Sm 64% |
| 98 | 3.49 to 3.60 | 1.82 | 0.29 | 0.974 | Sm 67% |
| 99 | 3.57 to 3.64 | 1.69 | 0.22 | 0.973 | Sm 62% |
| 100 | 3.63 to 3.67 | 1.52 | 0.16 | 0.972 | Sm 60% |
| 101 | 3.67 to 3.71 | 1.40 | 0.13 | 0.971 | Sm 65% |
| 102 | 3.70 to 3.81 | 1.34 | 0.15 | 0.971 | Ca 58% |
| 103 | 3.73 to 3.87 | 1.36 | 0.16 | 0.970 | Sm 63% |
| 104 | 3.75 to 3.90 | 1.33 | 0.11 | 0.969 | Sm 45% |
| 105 | 3.76 to 3.93 | 1.44 | 0.17 | 0.969 | Sm 53% |
| 106 | 3.88 to 4.10 | 1.35 | 0.19 | 0.968 | Sm 54% |
| 107 | 3.90 to 4.12 | 1.49 | 0.27 | 0.967 | Sm 48% |
| 108 | 3.93 to 4.15 | 1.53 | 0.27 | 0.966 | Sm 50% |
| 109 | 3.95 to 4.18 | 1.56 | 0.31 | 0.966 | Sm 50% |
| 110 | 4.02 to 4.20 | 1.65 | 0.28 | 0.965 | Sm 56% |
| 111 | 4.06 to 4.24 | 1.56 | 0.22 | 0.964 | Sm 59% |
| 112 | 4.12 to 4.36 | 1.39 | 0.23 | 0.962 | Ca 43% |
| 113 | 4.27 to 4.60 | 1.27 | 0.11 | 0.959 | Sm 53% |
| 114 | 4.40 to 4.82 | 1.23 | 0.14 | 0.955 | Ca 86% |
| 115 | 4.59 to 4.93 | 1.23 | 0.12 | 0.953 | Ca 89% |
| 116 | 4.75 to 4.94 | 1.19 | 0.11 | 0.951 | Ca 91% |
| 117 | 4.86 to 5.13 | 1.02 | 0.13 | 0.949 | Ca 87% |
| 118 | 4.98 to 5.19 | 0.90 | 0.17 | 0.947 | Ca 85% |
| 119 | 5.08 to 5.19 | 0.89 | 0.15 | 0.946 | Ca 83% |
| 120 | 5.17 to 5.39 | 0.77 | 0.03 | 0.942 | Ca 70% |
| 121 | 5.54 to 5.77 | 1.58 | 0.39 | 0.935 | P 90% |
| 122 | 5.66 to 5.85 | 1.62 | 0.21 | 0.932 | P 90% |
| 123 | 5.78 to 5.96 | 1.49 | 0.11 | 0.930 | P 86% |
| 124 | 5.83 to 6.03 | 1.47 | 0.17 | 0.928 | P 88% |
| 125 | 5.88 to 6.13 | 1.37 | 0.17 | 0.926 | P 88% |
| 126 | 5.92 to 6.17 | 1.28 | 0.19 | 0.925 | P 88% |
| 127 | 5.97 to 6.22 | 1.19 | 0.21 | 0.924 | P 89% |
| 128 | 6.11 to 6.26 | 1.15 | 0.17 | 0.922 | P 88% |
| 129 | 6.19 to 6.33 | 1.11 | 0.16 | 0.920 | P 89% |
| 130 | 6.22 to 6.39 | 1.02 | 0.20 | 0.919 | P 89% |
| 131 | 6.33 to 6.46 | 0.95 | 0.11 | 0.918 | P 89% |
| 132 | 6.38 to 6.49 | 0.94 | 0.20 | 0.916 | P 90% |
| 133 | 6.45 to 6.57 | 0.89 | 0.15 | 0.915 | P 90% |
| 134 | 6.51 to 6.65 | 1.00 | 0.10 | 0.913 | P 89% |
| 135 | 6.62 to 6.86 | 0.85 | 0.12 | 0.909 | P 90% |
| 136 | 6.66 to 6.90 | 0.87 | 0.12 | 0.908 | P 90% |
| 137 | 6.75 to 6.93 | 0.89 | 0.11 | 0.907 | P 90% |
| 138 | 6.78 to 6.95 | 0.82 | 0.08 | 0.906 | P 91% |
| 139 | 6.84 to 7.01 | 0.79 | 0.07 | 0.904 | P 91% |
| 140 | 6.87 to 7.09 | 0.77 | 0.08 | 0.903 | P 92% |
| 141 | 6.89 to 7.15 | 0.84 | 0.08 | 0.902 | P 93% |
| 142 | 7.00 to 7.19 | 0.83 | 0.06 | 0.900 | P 92% |
| 143 | 7.02 to 7.27 | 0.81 | 0.12 | 0.899 | P 93% |
| 144 | 7.07 to 7.32 | 0.78 | 0.14 | 0.898 | P 93% |
| 145 | 7.15 to 7.55 | 0.57 | 0.16 | 0.892 | P 96% |
| 146 | 7.54 to 7.84 | 0.46 | 0.12 | 0.883 | P 94% |
| 147 | 7.70 to 7.90 | 0.97 | 0.31 | 0.878 | P 92% |
| 148 | 7.83 to 7.96 | 0.92 | 0.31 | 0.877 | P 92% |
| 149 | 7.89 to 8.02 | 1.05 | 0.31 | 0.876 | P 91% |
| 150 | 7.96 to 8.03 | 1.13 | 0.16 | 0.874 | P 91% |
| 151 | 8.04 to 8.18 | 1.35 | 0.09 | 0.871 | P 91% |
| 152 | 8.08 to 8.29 | 0.71 | 0.32 | 0.868 | P 92% |
| 153 | 8.31 to 8.58 | 1.15 | 0.26 | 0.861 | P 93% |
| 154 | 8.60 to 8.81 | 0.97 | 0.13 | 0.853 | P 95% |
| 155 | 8.71 to 8.98 | 0.97 | 0.10 | 0.848 | P 96% |
| 156 | 8.91 to 9.05 | 0.84 | 0.09 | 0.845 | P 97% |

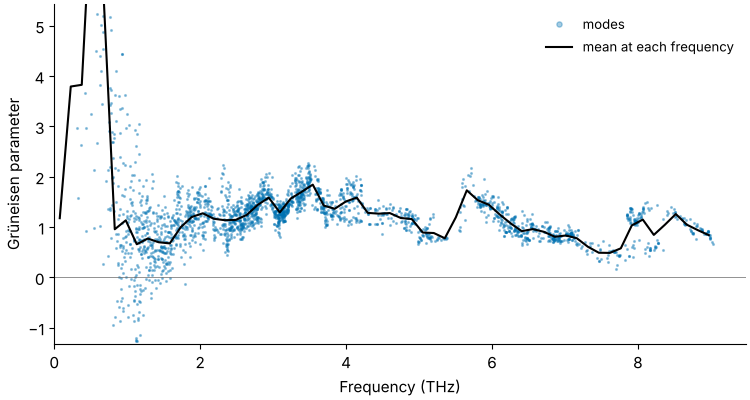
The volume Grüneisen parameters of 2,500 modes of ordering F2-1 picked at random from the mesh, of which 32 lie outside the plot. A positive one softens as the crystal swells. Modes with a negative one hold 3.2% of the heat capacity at 300 K.

#### Expansion to first order

Warming at a fixed cell builds up a thermal pressure, positive in compression, whose slope with temperature is Σ c·γᵢ/V over the modes, where c is a mode's heat capacity. Letting the cell yield turns that into α = S·Σ c·γ/V. At 300 K, Cv = 2.8925 k per atom and V = 28.364 Å³ per atom, so Cv/V = 1.4080 MPa/K.

| Direction | γ, weighted by heat capacity | Thermal pressure's slope (MPa/K) | α (10⁻⁶/K) |
| --- | --- | --- | --- |
| xx | 0.224 | 0.315 | −16.35 |
| yy | 1.523 | 2.145 | 16.37 |
| zz | 2.030 | 2.859 | 51.14 |
| yz | −0.012 | −0.017 | −2.06 |
| xz | 0.133 | 0.187 | 8.11 |
| xy | 0.135 | 0.190 | 21.75 |

The first three add up to a volume coefficient of 51.2×10⁻⁶/K, and the shears are engineering strains. The tensor's principal values are −19.9, 19.7, 51.4×10⁻⁶/K. Zero-point motion alone swells the static cell by 0.41% in volume. The heat capacity at constant pressure adds T·V·α·C·α, which is 0.1121 k per atom at 300 K.

| T (K) | γ = αBV/Cv | α along a (10⁻⁶/K) | along b | along c | α volume | Volume over the static one (%) | Cp (J/(K mol of atoms)) |
| --- | --- | --- | --- | --- | --- | --- | --- |
| 30 | 1.506 | −12.49 | 7.73 | 21.97 | 16.95 | 0.434 | 7.081 |
| 40 | 1.460 | −14.25 | 9.55 | 28.08 | 23.08 | 0.454 | 9.965 |
| 50 | 1.438 | −15.14 | 10.92 | 32.70 | 28.15 | 0.479 | 12.358 |
| 75 | 1.403 | −15.96 | 13.25 | 40.02 | 36.89 | 0.562 | 16.650 |
| 100 | 1.380 | −16.18 | 14.72 | 43.98 | 42.00 | 0.661 | 19.338 |
| 125 | 1.365 | −16.24 | 15.68 | 46.28 | 45.12 | 0.770 | 21.070 |
| 150 | 1.355 | −16.26 | 16.32 | 47.71 | 47.11 | 0.886 | 22.230 |
| 200 | 1.344 | −16.26 | 17.07 | 49.29 | 49.35 | 1.127 | 23.636 |
| 250 | 1.339 | −16.25 | 17.47 | 50.08 | 50.50 | 1.377 | 24.445 |
| 300 | 1.335 | −16.24 | 17.70 | 50.53 | 51.16 | 1.632 | 24.982 |
| 350 | 1.333 | −16.24 | 17.85 | 50.81 | 51.57 | 1.889 | 25.379 |
| 400 | 1.332 | −16.24 | 17.94 | 50.99 | 51.84 | 2.147 | 25.697 |
| 450 | 1.331 | −16.23 | 18.01 | 51.12 | 52.03 | 2.407 | 25.969 |
| 500 | 1.330 | −16.23 | 18.06 | 51.21 | 52.16 | 2.667 | 26.211 |
| 600 | 1.330 | −16.23 | 18.12 | 51.33 | 52.34 | 3.190 | 26.640 |

Under 30 K the mesh is too coarse for the few modes that count. By 700 K the strain from warming has passed 1.7% in the mean or 3% in one direction, and a theory of first order gives no value.

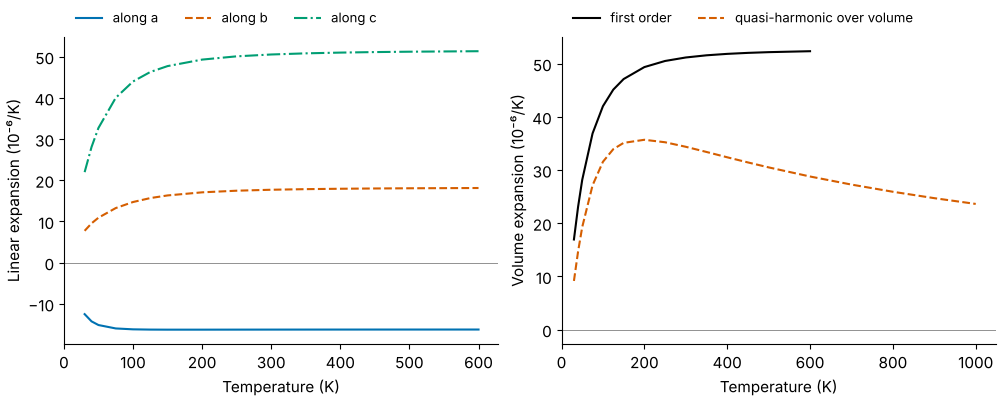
The coefficients of thermal expansion of ordering F2-1, along the conventional cell's axes to first order (left) and of its volume (right). The first-order curves end before the strain from warming passes 1.7% in the mean or 3% in one direction. The quasi-harmonic curve ends where its least free energy leaves the volumes in the fit, or at 1,000 K.

#### The quasi-harmonic approximation over volume

At each of these volumes the cell's shape and the atoms were relaxed in the static potential, and the phonons were calculated again. Energies are in meV per atom, the static one being measured from the static minimum.

| Change (%) | Volume (Å³/atom) | Static energy | Static pressure (GPa) | Lowest mode (THz) | Mean (THz) | Phonons' free energy at 0 K | 300 K | 600 K | 900 K | In the fit |
| --- | --- | --- | --- | --- | --- | --- | --- | --- | --- | --- |
| 0.0 | 28.364 | 0.00 | 0.000 | 0.14 | 3.592 | 22.28 | −56.84 | −223.37 | −430.00 | yes |
| 1.0 | 28.648 | 0.29 | −0.316 | 0.14 | 3.558 | 22.07 | −57.61 | −224.87 | −432.23 | yes |
| 2.0 | 28.931 | 1.09 | −0.591 | 0.13 | 3.530 | 21.90 | −58.17 | −225.94 | −433.84 | yes |
| 3.5 | 29.357 | 3.39 | −1.147 | 0.12 | 3.480 | 21.59 | −58.90 | −227.34 | −435.92 | yes |
| 5.0 | 29.782 | 7.19 | −1.712 | 0.12 | 3.430 | 21.28 | −59.84 | −229.18 | −438.66 | yes |
| 7.0 | 30.350 | 14.49 | −2.395 | 0.12 | 3.357 | 20.83 | −61.68 | −232.77 | −444.02 | no |
| 9.5 | 31.059 | 26.68 | −3.109 | 0.13 | 3.309 | 20.53 | −62.47 | −234.30 | −446.30 | no |

The scan's 2 volumes below the static one aren't shown, and the fit uses none of them.

Modes that are imaginary or under 0.1 THz are left out of the sums, and take their entropy with them. So the fit uses the longest run of volumes round the static one in which a real lowest mode keeps a third of its frequency, the share that is left out changes by under 0.05%, the cell relaxed, and the results lie on smooth curves.

The static energy is fitted by a third-order Birch–Murnaghan curve, which gives the calculated pressures within 0.04 GPa, and the phonons' free energy by a parabola, which misses it at 300 K by at most 0.100 meV per atom. Their sum F is least at the equilibrium volume. There B = V·∂²F/∂V², α = (∂s/∂V)/B with s the entropy, and Cp = Cv + T·V·B·α².

| T (K) | Volume (Å³/atom) | B (GPa) | α volume (10⁻⁶/K) | The same to first order | Cp (J/(K mol of atoms)) |
| --- | --- | --- | --- | --- | --- |
| 0 | 28.4446 | 25.1 | 0.0 | 0.0 | 0.000 |
| 50 | 28.4549 | 25.6 | 19.3 | 28.2 | 12.335 |
| 75 | 28.4719 | 26.1 | 27.1 | 36.9 | 16.566 |
| 100 | 28.4928 | 26.6 | 31.6 | 42.0 | 19.186 |
| 125 | 28.5162 | 27.1 | 33.9 | 45.1 | 20.847 |
| 150 | 28.5411 | 27.7 | 35.1 | 47.1 | 21.936 |
| 200 | 28.5918 | 28.8 | 35.7 | 49.4 | 23.198 |
| 250 | 28.6425 | 29.8 | 35.2 | 50.5 | 23.863 |
| 300 | 28.6925 | 30.9 | 34.4 | 51.2 | 24.256 |
| 350 | 28.7410 | 31.9 | 33.4 | 51.6 | 24.509 |
| 400 | 28.7885 | 32.9 | 32.4 | 51.8 | 24.682 |
| 450 | 28.8343 | 33.8 | 31.4 | 52.0 | 24.808 |
| 500 | 28.8789 | 34.8 | 30.5 | 52.2 | 24.903 |
| 600 | 28.9647 | 36.5 | 28.8 | 52.3 | 25.037 |
| 700 | 29.0459 | 38.2 | 27.3 | none | 25.127 |
| 800 | 29.1232 | 39.8 | 25.9 | none | 25.193 |
| 900 | 29.1970 | 41.3 | 24.7 | none | 25.244 |
| 1000 | 29.2679 | 42.7 | 23.6 | none | 25.285 |

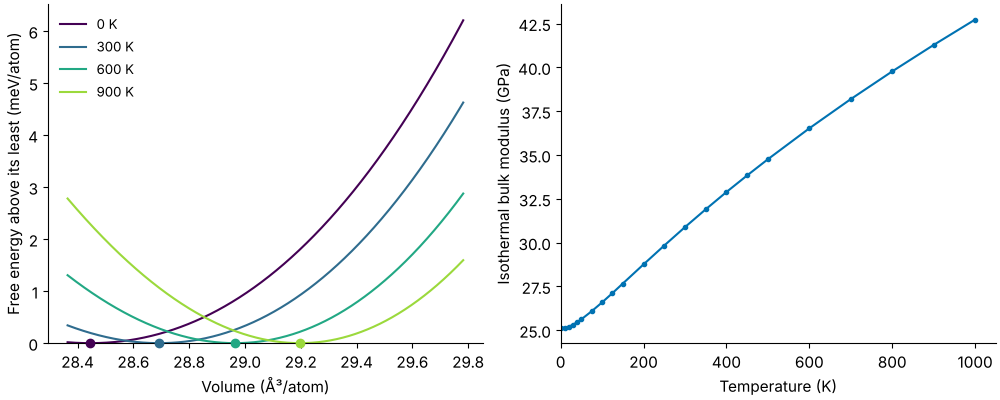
The fitted quasi-harmonic free energy of ordering F2-1 against volume, each curve measured from its own lowest value, with a dot on each minimum that lies inside the range (left). The bulk modulus is the curvature at the minimum (right). Volumes below the static one aren't shown.

#### Error bars

The first-order calculation was repeated with a supercell of 156 atoms, a mesh of 8×8×2 and strains of ±1.0%. Its lowest mode is 0.21 THz. At 300 K the two runs give the following.

| Run | α along a (10⁻⁶/K) | along b | along c | α volume | γ = αBV/Cv | Static B (GPa) | Cp (J/(K mol of atoms)) | Entropy (J/(K mol of atoms)) |
| --- | --- | --- | --- | --- | --- | --- | --- | --- |
| Main | −16.24 | 17.70 | 50.53 | 51.16 | 1.34 | 36.75 | 24.98 | 44.15 |
| Repeated | −16.64 | 17.86 | 47.25 | 48.47 | 1.25 | 36.43 | 24.89 | 44.15 |

The fit over volume was repeated without an outer volume.

| Fit | B (GPa) | α volume (10⁻⁶/K) |
| --- | --- | --- |
| All volumes | 30.88 | 34.37 |
| Without the largest | 36.64 | 30.57 |

The potential was tested against r²SCAN+rVV10 in a cell of 52 atoms of ordering F2-1, at rest and with every atom moved at random by about 0.06 Å along each axis, one way and then the opposite way. The part of the forces that changes sign is harmonic, and the part that keeps its sign is anharmonic.

| Part | DFT's rms force (eV/Å) | The potential's over DFT's, by least squares | Rms miss |
| --- | --- | --- | --- |
| Harmonic | 0.3828 | 0.53 | 53% |
| Anharmonic | 0.0570 | 0.63 | 59% |

Scaling each set of constants to match DFT gives a further row. The expansion goes as the cubic constants over the square of the harmonic ones, γ as their plain ratio, B as the harmonic ones, and the entropy as −1.5R times their logarithm.

| Value | Source | Arithmetic | Change |
| --- | --- | --- | --- |
| Volume expansion, first order (10⁻⁶/K) | supercell, mesh and strain | 48.47 − 51.16 | −2.69 |
| Volume expansion, first order (10⁻⁶/K) | the two theories | 34.37 − 51.16 | −16.79 |
| Volume expansion, first order (10⁻⁶/K) | the overall force ratio to DFT | 51.16 × (0.53²/0.63 − 1) | −28.35 |
| Volume expansion, quasi-harmonic over volume (10⁻⁶/K) | the two theories | 51.16 − 34.37 | 16.79 |
| Volume expansion, quasi-harmonic over volume (10⁻⁶/K) | the fit's range | 30.57 − 34.37 | −3.80 |
| Volume expansion, quasi-harmonic over volume (10⁻⁶/K) | the overall force ratio to DFT | 34.37 × (0.53²/0.63 − 1) | −19.05 |
| Grüneisen parameter, αBV/Cv | supercell, mesh and strain | 1.25 − 1.34 | −0.09 |
| Grüneisen parameter, αBV/Cv | the two theories | −16.79 × 0.0261, which is BV/Cv in 10⁶ K | −0.44 |
| Grüneisen parameter, αBV/Cv | the overall force ratio to DFT | 1.34 × (0.53/0.63 − 1) | −0.21 |
| Cp (J/(K mol of atoms)) | supercell, mesh and strain | 24.89 − 24.98 | −0.09 |
| Cp (J/(K mol of atoms)) | the expansion's bar | 2 × 33.06/90.92 × 0.93, which is Cp − Cv; 90.92 is the sum of the principal expansions without their signs | 0.68 |
| Vibrational entropy (J/(K mol of atoms)) | supercell, mesh and strain | 44.15 − 44.15 | 0.00 |
| Vibrational entropy (J/(K mol of atoms)) | the overall force ratio to DFT | 1.5R × ln 0.53 | −7.92 |
| Static bulk modulus (GPa) | supercell, mesh and strain | 36.43 − 36.75 | −0.32 |
| Static bulk modulus (GPa) | the overall force ratio to DFT | 36.75 × (1/0.53 − 1) | 32.59 |
| Bulk modulus, quasi-harmonic over volume (GPa) | the fit's range | 36.64 − 30.88 | 5.76 |
| Bulk modulus, quasi-harmonic over volume (GPa) | the overall force ratio to DFT | 30.88 × (1/0.53 − 1) | 27.38 |

A value's bar is the root of the sum of the squares of its changes, and at least one in the last place that is printed.

### Ordering F2-5

The ordering (P1, 52 atoms) was taken from DFT and relaxed again in PET-MAD, since phonons need a structure at rest in the forces that are used. Its volume went from 31.038 to 28.357 Å³ per atom, a change of −8.6%, and the furthest that an atom moved within the cell was 0.697 Å. The conventional cell is then a = 8.419, b = 8.442 and c = 24.290 Å, with α = 79.9°, β = 84.9° and γ = 60.2°.

The force constants come from moving each of the 52 atoms of the primitive cell by ±0.02 Å along three axes, in a supercell of 364 atoms whose shortest repeat is 22.3 Å. On a mesh of 10×10×4 wave vectors, which avoids Γ, the frequencies reach 9.21 THz and average 3.65 THz. The lowest is 0.15 THz, so none is imaginary.

The mesh's modes are spread as follows, per atom of the crystal. Each mode is divided among the elements by their shares of its kinetic energy.

| Frequency (THz) | All | P | Ca | Sm | Po |
| --- | --- | --- | --- | --- | --- |
| 0.00 to 0.31 | 0.0013 | 0.0001 | 0.0000 | 0.0006 | 0.0007 |
| 0.31 to 0.61 | 0.0145 | 0.0005 | 0.0002 | 0.0047 | 0.0092 |
| 0.61 to 0.92 | 0.0941 | 0.0011 | 0.0003 | 0.0227 | 0.0700 |
| 0.92 to 1.23 | 0.1368 | 0.0025 | 0.0007 | 0.0447 | 0.0890 |
| 1.23 to 1.54 | 0.1903 | 0.0033 | 0.0009 | 0.0628 | 0.1233 |
| 1.54 to 1.84 | 0.2196 | 0.0047 | 0.0015 | 0.0871 | 0.1264 |
| 1.84 to 2.15 | 0.1767 | 0.0046 | 0.0013 | 0.0809 | 0.0899 |
| 2.15 to 2.46 | 0.2019 | 0.0056 | 0.0019 | 0.0938 | 0.1005 |
| 2.46 to 2.76 | 0.2086 | 0.0064 | 0.0022 | 0.1153 | 0.0846 |
| 2.76 to 3.07 | 0.2208 | 0.0061 | 0.0035 | 0.1459 | 0.0652 |
| 3.07 to 3.38 | 0.2278 | 0.0041 | 0.0038 | 0.1550 | 0.0649 |
| 3.38 to 3.69 | 0.1880 | 0.0039 | 0.0109 | 0.1224 | 0.0507 |
| 3.69 to 3.99 | 0.1400 | 0.0046 | 0.0296 | 0.0800 | 0.0258 |
| 3.99 to 4.30 | 0.1507 | 0.0387 | 0.0263 | 0.0674 | 0.0183 |
| 4.30 to 4.61 | 0.0554 | 0.0174 | 0.0203 | 0.0160 | 0.0016 |
| 4.61 to 4.91 | 0.0562 | 0.0071 | 0.0368 | 0.0112 | 0.0011 |
| 4.91 to 5.22 | 0.0442 | 0.0065 | 0.0333 | 0.0038 | 0.0006 |
| 5.22 to 5.53 | 0.0327 | 0.0061 | 0.0223 | 0.0038 | 0.0004 |
| 5.53 to 5.84 | 0.0300 | 0.0231 | 0.0053 | 0.0015 | 0.0001 |
| 5.84 to 6.14 | 0.0454 | 0.0401 | 0.0032 | 0.0020 | 0.0001 |
| 6.14 to 6.45 | 0.0742 | 0.0649 | 0.0059 | 0.0033 | 0.0001 |
| 6.45 to 6.76 | 0.0838 | 0.0715 | 0.0085 | 0.0037 | 0.0001 |
| 6.76 to 7.06 | 0.1196 | 0.1057 | 0.0062 | 0.0075 | 0.0002 |
| 7.06 to 7.37 | 0.0627 | 0.0558 | 0.0036 | 0.0032 | 0.0001 |
| 7.37 to 7.68 | 0.0300 | 0.0277 | 0.0013 | 0.0010 | 0.0000 |
| 7.68 to 7.99 | 0.0562 | 0.0513 | 0.0006 | 0.0042 | 0.0000 |
| 7.99 to 8.29 | 0.0538 | 0.0492 | 0.0002 | 0.0045 | 0.0000 |
| 8.29 to 8.60 | 0.0204 | 0.0187 | 0.0001 | 0.0016 | 0.0000 |
| 8.60 to 8.91 | 0.0258 | 0.0242 | 0.0000 | 0.0015 | 0.0000 |
| 8.91 to 9.21 | 0.0385 | 0.0368 | 0.0000 | 0.0016 | 0.0000 |

#### Heat capacity and entropy

With x = hν/kT, a mode adds k·x²eˣ/(eˣ − 1)² to the heat capacity, k[x/(eˣ − 1) − ln(1 − e⁻ˣ)] to the entropy, and hν/2 + kT ln(1 − e⁻ˣ) to the free energy. These are averaged over the mesh, and given per atom. The mean square frequency is 17.90 THz², which corresponds to a Debye temperature of (h/k)·√(5⟨ν²⟩/3) = 262 K.

| T (K) | Free energy (meV) | Energy (meV) | Entropy (k) | Cv (k) | Cv (J/(g K)) |
| --- | --- | --- | --- | --- | --- |
| 0 | 22.64 | 22.64 | 0.0000 | 0.0000 | 0.0000 |
| 30 | 22.31 | 23.37 | 0.4121 | 0.7963 | 0.0500 |
| 40 | 21.83 | 24.22 | 0.6910 | 1.1498 | 0.0722 |
| 50 | 21.11 | 25.34 | 0.9803 | 1.4446 | 0.0907 |
| 75 | 18.24 | 29.06 | 1.6737 | 1.9675 | 0.1236 |
| 100 | 13.96 | 33.67 | 2.2871 | 2.2873 | 0.1437 |
| 125 | 8.45 | 38.83 | 2.8208 | 2.4882 | 0.1563 |
| 150 | 1.86 | 44.34 | 3.2868 | 2.6189 | 0.1645 |
| 200 | −14.04 | 55.99 | 4.0633 | 2.7688 | 0.1739 |
| 250 | −32.95 | 68.10 | 4.6903 | 2.8464 | 0.1788 |
| 300 | −54.31 | 80.47 | 5.2136 | 2.8910 | 0.1816 |
| 350 | −77.76 | 92.99 | 5.6615 | 2.9189 | 0.1834 |
| 400 | −103.02 | 105.61 | 6.0525 | 2.9374 | 0.1845 |
| 450 | −129.86 | 118.29 | 6.3993 | 2.9502 | 0.1853 |
| 500 | −158.11 | 131.03 | 6.7106 | 2.9595 | 0.1859 |
| 600 | −218.34 | 156.59 | 7.2514 | 2.9717 | 0.1867 |
| 700 | −282.85 | 182.23 | 7.7101 | 2.9792 | 0.1871 |
| 800 | −351.05 | 207.92 | 8.1082 | 2.9840 | 0.1874 |
| 900 | −422.46 | 233.65 | 8.4599 | 2.9873 | 0.1877 |
| 1000 | −496.74 | 259.41 | 8.7748 | 2.9897 | 0.1878 |

#### Stiffness

The cell was strained by ±0.6% in each of the six Voigt directions, with shears as engineering strains, and its atoms were relaxed each time. x, y and z are the Cartesian axes in which the conventional cell's unit vectors are a = (−0.496, −0.868, −0.001), b = (−1.000, −0.002, −0.001), c = (−0.174, −0.001, −0.985). Stresses are in GPa, and positive in tension.

| Strain | xx | yy | zz | yz | xz | xy | Energy (meV/atom) | Largest shift (Å) |
| --- | --- | --- | --- | --- | --- | --- | --- | --- |
| +xx | 0.453 | 0.185 | 0.116 | −0.022 | −0.012 | −0.035 | 0.245 | 0.071 |
| −xx | −0.479 | −0.201 | −0.151 | 0.022 | 0.008 | 0.024 | 0.254 | 0.041 |
| +yy | 0.189 | 0.507 | 0.164 | 0.011 | −0.008 | −0.012 | 0.270 | 0.035 |
| −yy | −0.199 | −0.521 | −0.181 | −0.017 | 0.006 | 0.012 | 0.275 | 0.031 |
| +zz | 0.119 | 0.163 | 0.339 | −0.002 | 0.002 | −0.034 | 0.184 | 0.061 |
| −zz | −0.150 | −0.181 | −0.384 | 0.000 | 0.001 | 0.026 | 0.202 | 0.039 |
| +yz | −0.024 | 0.012 | −0.005 | 0.196 | 0.017 | 0.002 | 0.103 | 0.024 |
| −yz | 0.018 | −0.016 | −0.004 | −0.199 | −0.015 | −0.002 | 0.106 | 0.024 |
| +xz | −0.011 | −0.008 | −0.004 | 0.017 | 0.222 | −0.018 | 0.117 | 0.027 |
| −xz | 0.006 | 0.005 | −0.006 | −0.015 | −0.220 | 0.017 | 0.116 | 0.024 |
| +xy | −0.029 | −0.012 | −0.032 | 0.002 | −0.017 | 0.141 | 0.075 | 0.032 |
| −xy | 0.027 | 0.011 | 0.027 | −0.002 | 0.018 | −0.145 | 0.076 | 0.025 |

Each column of the stiffness is the difference between two such stresses over 0.012. So C₁₁ = (0.453 − (−0.479))/0.012 = 77.6 GPa. Making the matrix symmetric and giving it the relaxed structure's symmetry changes no entry by more than 0.2 GPa.

| C (GPa) | xx | yy | zz | yz | xz | xy |
| --- | --- | --- | --- | --- | --- | --- |
| xx | 77.6 | 32.2 | 22.3 | −3.6 | −1.5 | −4.8 |
| yy | 32.2 | 85.6 | 28.7 | 2.3 | −1.1 | −2.0 |
| zz | 22.3 | 28.7 | 60.3 | −0.1 | 0.1 | −5.0 |
| yz | −3.6 | 2.3 | −0.1 | 32.9 | 2.6 | 0.3 |
| xz | −1.5 | −1.1 | 0.1 | 2.6 | 36.8 | −2.9 |
| xy | −4.8 | −2.0 | −5.0 | 0.3 | −2.9 | 23.8 |

Its least eigenvalue is 22.3 GPa, so it resists every strain. Its inverse is the compliance S, and one over the sum of S's upper left nine entries is the static bulk modulus under even pressure, 40.9 GPa.

#### Grüneisen parameters

The force constants were calculated again in each of the twelve strained cells. A mode with eigenvector e and angular frequency ω then has γᵢ = −⟨e|∂D/∂εᵢ|e⟩/(2ω²) = −∂ln ω/∂εᵢ, where D is the dynamical matrix, and its volume parameter is the mean of γ along x, y and z. The optical modes at Γ are these. Modes within 0.005 THz share their mean. No separate long-range electric term is added to the phonons, so the splitting of longitudinal from transverse optical modes is missing at Γ and rough near it.

| Mode | THz | Mostly | γ xx | γ yy | γ zz | γ volume |
| --- | --- | --- | --- | --- | --- | --- |
| 4 | 0.54 | Po 91% | 23.01 | 14.28 | 25.35 | 20.88 |
| 5 | 0.66 | Po 81% | 10.16 | 3.82 | 5.17 | 6.38 |
| 6 | 0.68 | Po 85% | 16.44 | 5.87 | 9.60 | 10.64 |
| 7 | 0.72 | Po 57% | 2.87 | 1.99 | 4.53 | 3.13 |
| 8 | 0.83 | Po 59% | 2.40 | 2.05 | 4.28 | 2.91 |
| 9 | 0.88 | Po 58% | 4.52 | 0.55 | 0.66 | 1.91 |
| 10 | 0.97 | Po 76% | 3.54 | 1.59 | 4.57 | 3.23 |
| 11 | 0.99 | Po 58% | −3.43 | 2.21 | 1.17 | −0.02 |
| 12 | 1.07 | Po 54% | 5.00 | −0.53 | 5.21 | 3.23 |
| 13 | 1.09 | Po 55% | −5.13 | 0.00 | 5.65 | 0.18 |
| 14 | 1.12 | Po 61% | 0.92 | 2.76 | 5.71 | 3.13 |
| 15 | 1.15 | Po 66% | 2.46 | 1.32 | 3.76 | 2.51 |
| 16 | 1.25 | Po 59% | −3.69 | 0.50 | 2.83 | −0.12 |
| 17 | 1.27 | Po 65% | 1.19 | −0.84 | 3.76 | 1.37 |
| 18 | 1.30 | Po 70% | 2.88 | 0.88 | 3.25 | 2.34 |
| 19 | 1.33 | Po 67% | 1.48 | 0.34 | 2.29 | 1.37 |
| 20 | 1.42 | Po 65% | −0.44 | 2.76 | 1.72 | 1.35 |
| 21 | 1.44 | Po 61% | 0.34 | 0.15 | −0.77 | −0.09 |
| 22 | 1.48 | Po 67% | 1.16 | 0.44 | 4.82 | 2.14 |
| 23 | 1.50 | Sm 55% | −2.92 | −1.00 | 3.19 | −0.25 |
| 24 | 1.51 | Po 68% | −0.67 | 2.28 | 0.41 | 0.67 |
| 25 | 1.55 | Po 55% | 1.14 | 0.40 | 1.56 | 1.04 |
| 26 | 1.58 | Po 66% | 1.94 | 1.33 | 1.38 | 1.55 |
| 27 | 1.61 | Po 55% | −2.19 | −1.51 | 3.16 | −0.18 |
| 28 | 1.62 | Po 52% | 0.47 | 0.03 | 1.96 | 0.82 |
| 29 | 1.66 | Po 54% | −0.18 | 0.19 | 2.90 | 0.97 |
| 30 | 1.68 | Po 65% | 0.65 | −0.79 | 2.50 | 0.79 |
| 31 | 1.72 | Sm 51% | 0.22 | −0.88 | 3.01 | 0.78 |
| 32 | 1.73 | Po 58% | −0.43 | 0.26 | 3.00 | 0.94 |
| 33 | 1.76 | Po 59% | 0.13 | 0.23 | 1.58 | 0.65 |
| 34 | 1.78 | Po 61% | −1.10 | −0.59 | 2.55 | 0.29 |
| 35 | 1.85 | Po 56% | 0.67 | −0.30 | 2.75 | 1.04 |
| 36 | 1.89 | Sm 49% | −0.35 | 0.12 | 2.71 | 0.83 |
| 37 | 1.91 | Po 65% | 0.24 | 0.89 | 2.18 | 1.10 |
| 38 | 1.93 | Po 60% | 0.88 | 0.29 | 2.15 | 1.11 |
| 39 | 1.94 | Po 54% | 1.85 | 0.29 | 2.73 | 1.62 |
| 40 | 1.97 | Po 51% | 1.47 | 0.32 | 2.03 | 1.27 |
| 41 | 2.02 | Po 56% | 1.70 | 0.94 | 1.76 | 1.47 |
| 42 | 2.05 | Po 53% | 0.42 | 1.64 | 1.63 | 1.23 |
| 43 | 2.07 | Sm 60% | −0.85 | 0.89 | 2.54 | 0.86 |
| 44 | 2.10 | Po 70% | 0.24 | 0.98 | 1.69 | 0.97 |
| 45 | 2.17 | Po 58% | 0.95 | 0.00 | 2.36 | 1.10 |
| 46 | 2.17 | Po 51% | 1.51 | 1.97 | 2.19 | 1.89 |
| 47 | 2.27 | Sm 56% | 1.12 | 1.43 | 1.86 | 1.47 |
| 48 | 2.29 | Sm 49% | 1.09 | 1.10 | 2.41 | 1.53 |
| 49 | 2.29 | Po 52% | 1.09 | 1.10 | 2.41 | 1.53 |
| 50 | 2.34 | Po 63% | 0.82 | 0.81 | 2.87 | 1.50 |
| 51 | 2.36 | Po 59% | 0.71 | 1.44 | 2.00 | 1.39 |
| 52 | 2.37 | Po 57% | 1.73 | 0.98 | 2.54 | 1.75 |
| 53 | 2.41 | Po 66% | −1.06 | 1.37 | 2.66 | 0.99 |
| 54 | 2.43 | Po 64% | 0.30 | 1.15 | 1.87 | 1.10 |
| 55 | 2.48 | Po 56% | 1.19 | 0.30 | 2.51 | 1.33 |
| 56 | 2.51 | Po 53% | 0.51 | 0.81 | 1.84 | 1.05 |
| 57 | 2.54 | Po 50% | 0.52 | 1.01 | 1.79 | 1.11 |
| 58 | 2.55 | Po 63% | 1.36 | 1.47 | 2.50 | 1.78 |
| 59 | 2.60 | Sm 61% | 0.89 | 0.93 | 2.95 | 1.59 |
| 60 | 2.64 | Sm 66% | 0.41 | 1.27 | 2.29 | 1.32 |
| 61 | 2.68 | Sm 51% | 1.88 | 1.05 | 1.20 | 1.38 |
| 62 | 2.70 | Sm 66% | 1.01 | 1.27 | 1.98 | 1.42 |
| 63 | 2.74 | Sm 68% | 0.76 | 0.84 | 1.63 | 1.08 |
| 64 | 2.76 | Sm 65% | 0.88 | 0.94 | 2.35 | 1.39 |
| 65 | 2.76 | Sm 73% | −0.03 | 0.09 | 2.16 | 0.74 |
| 66 | 2.79 | Sm 66% | 1.22 | 1.14 | 1.74 | 1.37 |
| 67 | 2.81 | Sm 64% | 1.37 | 2.09 | 2.26 | 1.91 |
| 68 | 2.82 | Sm 71% | 0.61 | 1.22 | 1.76 | 1.20 |
| 69 | 2.84 | Sm 70% | 1.48 | 1.24 | 2.45 | 1.72 |
| 70 | 2.87 | Sm 70% | 0.88 | 1.37 | 1.75 | 1.33 |
| 71 | 2.89 | Sm 78% | 1.26 | 1.47 | 1.47 | 1.40 |
| 72 | 2.92 | Sm 76% | 0.93 | 1.17 | 1.21 | 1.11 |
| 73 | 2.93 | Sm 85% | 1.28 | 1.48 | 1.53 | 1.43 |
| 74 | 2.95 | Sm 59% | 0.59 | 0.82 | 1.60 | 1.00 |
| 75 | 2.98 | Sm 73% | 0.07 | 0.64 | 1.24 | 0.65 |
| 76 | 3.03 | Sm 59% | 1.64 | 1.39 | 3.08 | 2.04 |
| 77 | 3.06 | Sm 58% | 1.65 | 0.81 | 2.32 | 1.59 |
| 78 | 3.10 | Sm 62% | 0.60 | 0.78 | 1.97 | 1.12 |
| 79 | 3.13 | Sm 63% | 0.57 | 0.43 | 2.28 | 1.09 |
| 80 | 3.17 | Sm 53% | 0.55 | 0.86 | 2.18 | 1.20 |
| 81 | 3.21 | Sm 61% | 1.08 | 1.39 | 2.39 | 1.62 |
| 82 | 3.24 | Sm 61% | 1.12 | 0.91 | 2.69 | 1.57 |
| 83 | 3.24 | Sm 75% | 0.43 | 0.66 | 2.06 | 1.05 |
| 84 | 3.26 | Sm 63% | 1.73 | 1.45 | 2.38 | 1.85 |
| 85 | 3.27 | Sm 65% | 1.15 | 1.63 | 1.90 | 1.56 |
| 86 | 3.30 | Sm 67% | 2.40 | 1.64 | 3.90 | 2.65 |
| 87 | 3.31 | Sm 68% | 1.29 | 1.39 | 1.90 | 1.53 |
| 88 | 3.33 | Sm 68% | 1.24 | 0.34 | 2.37 | 1.32 |
| 89 | 3.37 | Sm 66% | 0.11 | 1.25 | 2.19 | 1.18 |
| 90 | 3.40 | Sm 64% | 1.22 | 1.45 | 2.95 | 1.87 |
| 91 | 3.48 | Sm 74% | 0.71 | 1.12 | 1.60 | 1.15 |
| 92 | 3.49 | Sm 73% | 2.39 | 1.35 | 1.22 | 1.65 |
| 93 | 3.51 | Sm 60% | 0.68 | 0.96 | 1.21 | 0.95 |
| 94 | 3.56 | Sm 52% | 1.11 | 1.63 | 1.14 | 1.30 |
| 95 | 3.58 | Sm 63% | 1.49 | 1.69 | 2.40 | 1.86 |
| 96 | 3.60 | Sm 64% | 0.81 | 0.75 | 1.79 | 1.12 |
| 97 | 3.63 | Ca 47% | 1.00 | 1.30 | 1.55 | 1.28 |
| 98 | 3.64 | Sm 74% | 0.07 | 0.56 | 1.85 | 0.83 |
| 99 | 3.67 | Sm 74% | 0.10 | 0.59 | 1.68 | 0.79 |
| 100 | 3.69 | Sm 50% | 0.93 | 0.56 | 1.67 | 1.05 |
| 101 | 3.71 | Sm 42% | 0.89 | 1.53 | 1.64 | 1.35 |
| 102 | 3.76 | Ca 77% | 0.65 | 1.17 | 0.64 | 0.82 |
| 103 | 3.86 | Sm 75% | 1.54 | 1.86 | 2.21 | 1.87 |
| 104 | 3.91 | Sm 81% | 0.25 | 0.17 | 2.65 | 1.02 |
| 105 | 3.99 | P 87% | 1.33 | 3.60 | 2.31 | 2.42 |
| 106 | 4.01 | Sm 79% | −0.01 | 0.54 | 2.61 | 1.05 |
| 107 | 4.06 | P 45% | 2.07 | 1.57 | 2.51 | 2.05 |
| 108 | 4.07 | Sm 47% | 2.07 | 1.57 | 2.51 | 2.05 |
| 109 | 4.07 | Sm 79% | 0.09 | 0.66 | 3.21 | 1.32 |
| 110 | 4.14 | Sm 75% | 2.07 | 1.53 | 1.86 | 1.82 |
| 111 | 4.16 | Sm 53% | 1.51 | 1.23 | 1.65 | 1.46 |
| 112 | 4.18 | Ca 54% | 0.64 | 0.60 | 1.39 | 0.88 |
| 113 | 4.22 | Ca 76% | −0.04 | 0.73 | 1.14 | 0.61 |
| 114 | 4.32 | Sm 74% | 2.18 | 2.65 | 1.19 | 2.00 |
| 115 | 4.62 | P 71% | 0.48 | 1.16 | 2.22 | 1.29 |
| 116 | 4.77 | Ca 62% | 1.36 | 1.09 | 1.10 | 1.18 |
| 117 | 4.84 | Ca 76% | 0.98 | 1.91 | 1.42 | 1.44 |
| 118 | 4.97 | Sm 70% | −0.13 | 0.54 | 2.13 | 0.85 |
| 119 | 5.00 | Ca 66% | 0.87 | 0.69 | 1.29 | 0.95 |
| 120 | 5.04 | Ca 82% | 1.66 | 1.02 | 0.77 | 1.15 |
| 121 | 5.10 | Ca 89% | 1.23 | 1.86 | 0.61 | 1.23 |
| 122 | 5.42 | Ca 70% | 1.12 | 0.61 | 0.85 | 0.86 |
| 123 | 5.54 | P 84% | 1.36 | 1.55 | 1.61 | 1.50 |
| 124 | 5.68 | Ca 54% | 0.31 | 0.77 | 0.94 | 0.67 |
| 125 | 5.73 | P 90% | 1.94 | 0.80 | 1.52 | 1.42 |
| 126 | 5.86 | P 87% | 0.79 | 1.03 | 1.49 | 1.10 |
| 127 | 5.99 | P 84% | 0.82 | 2.80 | 0.99 | 1.54 |
| 128 | 6.08 | P 82% | 1.81 | 1.26 | 1.15 | 1.41 |
| 129 | 6.22 | P 88% | 1.22 | 1.42 | 1.05 | 1.23 |
| 130 | 6.31 | P 92% | 0.79 | 0.84 | 0.69 | 0.77 |
| 131 | 6.38 | P 90% | 0.57 | 0.48 | 0.94 | 0.66 |
| 132 | 6.47 | P 79% | 1.41 | 0.90 | 0.94 | 1.08 |
| 133 | 6.53 | P 73% | 0.69 | 1.22 | 1.54 | 1.15 |
| 134 | 6.69 | P 89% | 0.57 | 0.69 | 1.89 | 1.05 |
| 135 | 6.78 | P 84% | 0.60 | 1.47 | 0.41 | 0.83 |
| 136 | 6.88 | P 89% | 1.48 | 0.90 | 0.34 | 0.91 |
| 137 | 7.00 | P 90% | 1.36 | 1.07 | 0.63 | 1.02 |
| 138 | 7.03 | P 90% | 1.18 | 1.27 | 0.41 | 0.95 |
| 139 | 7.06 | P 87% | 0.87 | 1.13 | 0.98 | 1.00 |
| 140 | 7.14 | P 89% | 0.67 | 1.10 | −0.18 | 0.53 |
| 141 | 7.15 | P 87% | 0.85 | 1.22 | 0.83 | 0.97 |
| 142 | 7.19 | P 84% | 0.49 | 0.99 | 1.24 | 0.90 |
| 143 | 7.30 | P 91% | 1.22 | 1.02 | −0.17 | 0.69 |
| 144 | 7.34 | P 92% | −0.13 | 0.45 | 1.20 | 0.51 |
| 145 | 7.51 | P 94% | 0.27 | −0.04 | 0.97 | 0.40 |
| 146 | 7.61 | P 95% | 0.04 | 0.34 | 0.62 | 0.33 |
| 147 | 7.64 | P 94% | 0.21 | 0.35 | 0.41 | 0.32 |
| 148 | 7.76 | P 90% | 1.27 | 2.55 | 0.92 | 1.58 |
| 149 | 7.91 | P 91% | 0.97 | 2.20 | 0.54 | 1.24 |
| 150 | 8.10 | P 91% | 1.30 | 1.77 | 0.58 | 1.22 |
| 151 | 8.30 | P 91% | 1.99 | 1.90 | 0.45 | 1.45 |
| 152 | 8.32 | P 91% | 1.33 | 2.03 | 0.49 | 1.28 |
| 153 | 8.40 | P 92% | 0.98 | 0.49 | −0.17 | 0.43 |
| 154 | 8.96 | P 96% | 0.66 | 1.22 | 0.80 | 0.89 |
| 155 | 9.14 | P 96% | 0.78 | 1.13 | 0.74 | 0.88 |
| 156 | 9.22 | P 96% | 0.77 | 1.03 | 0.58 | 0.79 |

Over the whole mesh, with the branches numbered by frequency at each wave vector:

| Branch | Range (THz) | Mean γ | Its standard deviation | Heat capacity at 300 K (k) | Mostly |
| --- | --- | --- | --- | --- | --- |
| 1 | 0.15 to 0.76 | 7.38 | 3.13 | 0.999 | Po 75% |
| 2 | 0.16 to 0.82 | 5.29 | 2.44 | 0.999 | Po 74% |
| 3 | 0.25 to 0.90 | 5.93 | 2.88 | 0.999 | Po 70% |
| 4 | 0.51 to 0.93 | 4.58 | 2.59 | 0.999 | Po 74% |
| 5 | 0.55 to 1.01 | 3.79 | 1.63 | 0.998 | Po 73% |
| 6 | 0.65 to 1.03 | 4.03 | 1.82 | 0.998 | Po 76% |
| 7 | 0.68 to 1.09 | 2.91 | 1.90 | 0.998 | Po 70% |
| 8 | 0.70 to 1.14 | 2.09 | 1.29 | 0.998 | Po 65% |
| 9 | 0.80 to 1.16 | 1.91 | 0.90 | 0.998 | Po 63% |
| 10 | 0.93 to 1.18 | 1.54 | 0.74 | 0.997 | Po 62% |
| 11 | 1.00 to 1.21 | 1.85 | 0.82 | 0.997 | Po 64% |
| 12 | 1.04 to 1.26 | 1.94 | 0.75 | 0.997 | Po 63% |
| 13 | 1.11 to 1.27 | 1.64 | 0.70 | 0.997 | Po 62% |
| 14 | 1.12 to 1.29 | 1.63 | 0.80 | 0.997 | Po 64% |
| 15 | 1.17 to 1.33 | 1.39 | 0.53 | 0.997 | Po 64% |
| 16 | 1.25 to 1.36 | 1.12 | 0.54 | 0.996 | Po 66% |
| 17 | 1.26 to 1.39 | 1.30 | 0.50 | 0.996 | Po 65% |
| 18 | 1.30 to 1.42 | 1.22 | 0.51 | 0.996 | Po 65% |
| 19 | 1.33 to 1.44 | 1.12 | 0.44 | 0.996 | Po 65% |
| 20 | 1.39 to 1.48 | 1.12 | 0.33 | 0.996 | Po 65% |
| 21 | 1.43 to 1.52 | 1.03 | 0.46 | 0.995 | Po 65% |
| 22 | 1.47 to 1.54 | 0.90 | 0.35 | 0.995 | Po 64% |
| 23 | 1.50 to 1.57 | 0.84 | 0.40 | 0.995 | Po 63% |
| 24 | 1.51 to 1.59 | 0.82 | 0.46 | 0.995 | Po 64% |
| 25 | 1.55 to 1.61 | 0.87 | 0.53 | 0.995 | Po 63% |
| 26 | 1.57 to 1.63 | 0.81 | 0.57 | 0.995 | Po 60% |
| 27 | 1.60 to 1.68 | 0.67 | 0.62 | 0.994 | Po 57% |
| 28 | 1.62 to 1.70 | 0.41 | 0.54 | 0.994 | Po 55% |
| 29 | 1.64 to 1.73 | 0.24 | 0.43 | 0.994 | Po 55% |
| 30 | 1.67 to 1.76 | 0.57 | 0.40 | 0.994 | Po 55% |
| 31 | 1.68 to 1.78 | 0.76 | 0.44 | 0.994 | Po 57% |
| 32 | 1.72 to 1.81 | 0.52 | 0.31 | 0.993 | Po 54% |
| 33 | 1.76 to 1.83 | 0.54 | 0.35 | 0.993 | Po 55% |
| 34 | 1.79 to 1.86 | 0.54 | 0.45 | 0.993 | Po 57% |
| 35 | 1.82 to 1.88 | 0.76 | 0.41 | 0.993 | Po 58% |
| 36 | 1.85 to 1.91 | 0.80 | 0.53 | 0.992 | Po 58% |
| 37 | 1.88 to 1.95 | 1.07 | 0.38 | 0.992 | Po 56% |
| 38 | 1.91 to 1.99 | 1.19 | 0.23 | 0.992 | Po 52% |
| 39 | 1.94 to 2.04 | 1.20 | 0.32 | 0.992 | Po 50% |
| 40 | 1.97 to 2.07 | 1.18 | 0.21 | 0.991 | Sm 49% |
| 41 | 2.02 to 2.10 | 1.28 | 0.25 | 0.991 | Sm 50% |
| 42 | 2.05 to 2.12 | 1.20 | 0.21 | 0.991 | Sm 51% |
| 43 | 2.07 to 2.15 | 1.24 | 0.17 | 0.990 | Sm 50% |
| 44 | 2.10 to 2.19 | 1.29 | 0.17 | 0.990 | Po 50% |
| 45 | 2.15 to 2.22 | 1.34 | 0.19 | 0.990 | Po 49% |
| 46 | 2.17 to 2.26 | 1.28 | 0.20 | 0.990 | Po 51% |
| 47 | 2.22 to 2.29 | 1.28 | 0.15 | 0.989 | Po 49% |
| 48 | 2.26 to 2.32 | 1.23 | 0.18 | 0.989 | Po 52% |
| 49 | 2.28 to 2.34 | 1.26 | 0.17 | 0.989 | Po 52% |
| 50 | 2.30 to 2.39 | 1.17 | 0.19 | 0.988 | Po 50% |
| 51 | 2.33 to 2.40 | 1.20 | 0.22 | 0.988 | Sm 49% |
| 52 | 2.37 to 2.42 | 1.29 | 0.25 | 0.988 | Po 49% |
| 53 | 2.40 to 2.45 | 1.20 | 0.20 | 0.988 | Po 50% |
| 54 | 2.43 to 2.48 | 1.22 | 0.18 | 0.987 | Po 50% |
| 55 | 2.45 to 2.50 | 1.33 | 0.17 | 0.987 | Sm 48% |
| 56 | 2.48 to 2.53 | 1.31 | 0.17 | 0.987 | Sm 49% |
| 57 | 2.51 to 2.56 | 1.20 | 0.17 | 0.986 | Sm 53% |
| 58 | 2.53 to 2.58 | 1.21 | 0.21 | 0.986 | Sm 54% |
| 59 | 2.56 to 2.61 | 1.18 | 0.23 | 0.986 | Sm 54% |
| 60 | 2.57 to 2.65 | 1.22 | 0.19 | 0.986 | Sm 55% |
| 61 | 2.61 to 2.68 | 1.28 | 0.15 | 0.985 | Sm 58% |
| 62 | 2.66 to 2.70 | 1.27 | 0.16 | 0.985 | Sm 59% |
| 63 | 2.67 to 2.74 | 1.22 | 0.17 | 0.985 | Sm 59% |
| 64 | 2.70 to 2.77 | 1.26 | 0.16 | 0.984 | Sm 60% |
| 65 | 2.74 to 2.79 | 1.28 | 0.16 | 0.984 | Sm 61% |
| 66 | 2.77 to 2.81 | 1.28 | 0.14 | 0.984 | Sm 60% |
| 67 | 2.79 to 2.84 | 1.27 | 0.17 | 0.983 | Sm 65% |
| 68 | 2.82 to 2.87 | 1.23 | 0.16 | 0.983 | Sm 71% |
| 69 | 2.83 to 2.88 | 1.20 | 0.20 | 0.983 | Sm 71% |
| 70 | 2.86 to 2.91 | 1.24 | 0.16 | 0.982 | Sm 69% |
| 71 | 2.89 to 2.93 | 1.19 | 0.16 | 0.982 | Sm 68% |
| 72 | 2.91 to 2.95 | 1.16 | 0.17 | 0.982 | Sm 66% |
| 73 | 2.93 to 2.97 | 1.17 | 0.16 | 0.982 | Sm 65% |
| 74 | 2.95 to 2.99 | 1.11 | 0.23 | 0.981 | Sm 65% |
| 75 | 2.98 to 3.03 | 1.11 | 0.15 | 0.981 | Sm 64% |
| 76 | 3.01 to 3.08 | 1.06 | 0.23 | 0.980 | Sm 65% |
| 77 | 3.05 to 3.12 | 1.21 | 0.26 | 0.980 | Sm 67% |
| 78 | 3.08 to 3.16 | 1.49 | 0.27 | 0.979 | Sm 68% |
| 79 | 3.12 to 3.18 | 1.56 | 0.33 | 0.979 | Sm 67% |
| 80 | 3.13 to 3.20 | 1.51 | 0.29 | 0.979 | Sm 68% |
| 81 | 3.18 to 3.22 | 1.51 | 0.34 | 0.978 | Sm 67% |
| 82 | 3.22 to 3.27 | 1.55 | 0.17 | 0.978 | Sm 70% |
| 83 | 3.24 to 3.29 | 1.71 | 0.23 | 0.978 | Sm 65% |
| 84 | 3.26 to 3.31 | 1.98 | 0.30 | 0.977 | Sm 66% |
| 85 | 3.28 to 3.33 | 1.63 | 0.23 | 0.977 | Sm 69% |
| 86 | 3.29 to 3.35 | 1.74 | 0.27 | 0.977 | Sm 69% |
| 87 | 3.31 to 3.37 | 1.67 | 0.25 | 0.976 | Sm 68% |
| 88 | 3.32 to 3.40 | 1.71 | 0.40 | 0.976 | Sm 71% |
| 89 | 3.36 to 3.43 | 1.58 | 0.35 | 0.976 | Sm 71% |
| 90 | 3.38 to 3.50 | 1.94 | 0.25 | 0.975 | Sm 65% |
| 91 | 3.46 to 3.52 | 1.59 | 0.38 | 0.975 | Sm 64% |
| 92 | 3.48 to 3.54 | 1.46 | 0.25 | 0.974 | Sm 65% |
| 93 | 3.50 to 3.58 | 1.38 | 0.16 | 0.973 | Sm 66% |
| 94 | 3.55 to 3.60 | 1.39 | 0.13 | 0.973 | Sm 63% |
| 95 | 3.58 to 3.65 | 1.29 | 0.25 | 0.973 | Sm 66% |
| 96 | 3.60 to 3.67 | 1.21 | 0.14 | 0.972 | Sm 66% |
| 97 | 3.62 to 3.70 | 1.28 | 0.15 | 0.972 | Sm 63% |
| 98 | 3.64 to 3.71 | 1.20 | 0.14 | 0.972 | Sm 61% |
| 99 | 3.67 to 3.71 | 1.10 | 0.13 | 0.971 | Sm 64% |
| 100 | 3.69 to 3.75 | 1.20 | 0.12 | 0.971 | Sm 48% |
| 101 | 3.71 to 3.86 | 1.62 | 0.33 | 0.970 | Sm 51% |
| 102 | 3.76 to 3.88 | 1.25 | 0.37 | 0.969 | Ca 48% |
| 103 | 3.83 to 3.91 | 1.26 | 0.39 | 0.969 | Sm 65% |
| 104 | 3.86 to 3.96 | 1.31 | 0.30 | 0.968 | Sm 70% |
| 105 | 3.89 to 4.00 | 1.63 | 0.18 | 0.967 | Sm 65% |
| 106 | 3.98 to 4.08 | 1.62 | 0.34 | 0.966 | Sm 55% |
| 107 | 4.00 to 4.10 | 1.53 | 0.39 | 0.966 | Sm 53% |
| 108 | 4.02 to 4.17 | 1.62 | 0.56 | 0.965 | Sm 51% |
| 109 | 4.08 to 4.18 | 1.93 | 0.52 | 0.965 | Sm 50% |
| 110 | 4.10 to 4.28 | 1.73 | 0.47 | 0.964 | Sm 61% |
| 111 | 4.12 to 4.29 | 1.87 | 0.44 | 0.963 | P 46% |
| 112 | 4.17 to 4.31 | 1.35 | 0.53 | 0.962 | Ca 36% |
| 113 | 4.21 to 4.37 | 1.07 | 0.51 | 0.962 | Ca 39% |
| 114 | 4.25 to 4.43 | 0.95 | 0.45 | 0.961 | Ca 63% |
| 115 | 4.39 to 4.61 | 1.25 | 0.16 | 0.957 | P 53% |
| 116 | 4.48 to 4.78 | 1.04 | 0.12 | 0.955 | Ca 52% |
| 117 | 4.55 to 4.84 | 1.16 | 0.20 | 0.955 | Ca 38% |
| 118 | 4.67 to 4.97 | 1.03 | 0.11 | 0.953 | Ca 68% |
| 119 | 4.81 to 4.99 | 1.07 | 0.11 | 0.951 | Ca 80% |
| 120 | 4.95 to 5.04 | 1.20 | 0.14 | 0.949 | Ca 79% |
| 121 | 5.04 to 5.13 | 0.91 | 0.12 | 0.947 | Ca 76% |
| 122 | 5.29 to 5.42 | 0.81 | 0.07 | 0.941 | Ca 73% |
| 123 | 5.36 to 5.61 | 0.92 | 0.24 | 0.938 | Ca 53% |
| 124 | 5.57 to 5.77 | 1.24 | 0.42 | 0.935 | P 78% |
| 125 | 5.73 to 6.03 | 1.29 | 0.23 | 0.929 | P 90% |
| 126 | 5.86 to 6.13 | 1.18 | 0.23 | 0.927 | P 89% |
| 127 | 5.99 to 6.21 | 1.19 | 0.23 | 0.924 | P 87% |
| 128 | 6.09 to 6.30 | 0.90 | 0.26 | 0.922 | P 88% |
| 129 | 6.22 to 6.36 | 0.93 | 0.19 | 0.920 | P 86% |
| 130 | 6.28 to 6.42 | 0.88 | 0.14 | 0.918 | P 87% |
| 131 | 6.38 to 6.51 | 0.95 | 0.13 | 0.916 | P 87% |
| 132 | 6.46 to 6.60 | 1.02 | 0.08 | 0.914 | P 85% |
| 133 | 6.53 to 6.66 | 1.02 | 0.08 | 0.912 | P 83% |
| 134 | 6.62 to 6.74 | 0.97 | 0.11 | 0.910 | P 87% |
| 135 | 6.70 to 6.78 | 0.91 | 0.08 | 0.909 | P 85% |
| 136 | 6.77 to 6.88 | 0.87 | 0.06 | 0.907 | P 88% |
| 137 | 6.82 to 6.99 | 0.88 | 0.11 | 0.904 | P 90% |
| 138 | 6.91 to 7.03 | 0.94 | 0.11 | 0.903 | P 90% |
| 139 | 6.93 to 7.06 | 0.97 | 0.07 | 0.902 | P 90% |
| 140 | 6.96 to 7.13 | 0.91 | 0.13 | 0.901 | P 88% |
| 141 | 7.00 to 7.15 | 0.94 | 0.04 | 0.900 | P 86% |
| 142 | 7.02 to 7.19 | 0.92 | 0.06 | 0.900 | P 87% |
| 143 | 7.08 to 7.29 | 0.88 | 0.08 | 0.898 | P 90% |
| 144 | 7.11 to 7.33 | 0.75 | 0.14 | 0.897 | P 88% |
| 145 | 7.21 to 7.56 | 0.48 | 0.08 | 0.891 | P 93% |
| 146 | 7.46 to 7.75 | 0.40 | 0.07 | 0.885 | P 91% |
| 147 | 7.66 to 7.85 | 1.14 | 0.50 | 0.880 | P 92% |
| 148 | 7.76 to 8.00 | 0.73 | 0.55 | 0.878 | P 92% |
| 149 | 7.91 to 8.02 | 1.15 | 0.18 | 0.875 | P 91% |
| 150 | 8.10 to 8.14 | 1.26 | 0.04 | 0.871 | P 91% |
| 151 | 8.13 to 8.30 | 0.87 | 0.46 | 0.867 | P 92% |
| 152 | 8.24 to 8.36 | 0.86 | 0.39 | 0.866 | P 92% |
| 153 | 8.36 to 8.68 | 1.18 | 0.23 | 0.858 | P 92% |
| 154 | 8.76 to 8.96 | 1.00 | 0.07 | 0.848 | P 95% |
| 155 | 8.86 to 9.13 | 0.95 | 0.04 | 0.845 | P 95% |
| 156 | 9.07 to 9.21 | 0.88 | 0.04 | 0.840 | P 96% |

#### Expansion to first order

Warming at a fixed cell builds up a thermal pressure, positive in compression, whose slope with temperature is Σ c·γᵢ/V over the modes, where c is a mode's heat capacity. Letting the cell yield turns that into α = S·Σ c·γ/V. At 300 K, Cv = 2.8910 k per atom and V = 28.357 Å³ per atom, so Cv/V = 1.4076 MPa/K.

| Direction | γ, weighted by heat capacity | Thermal pressure's slope (MPa/K) | α (10⁻⁶/K) |
| --- | --- | --- | --- |
| xx | 1.083 | 1.524 | 8.99 |
| yy | 1.082 | 1.523 | 0.31 |
| zz | 1.928 | 2.714 | 44.24 |
| yz | 0.046 | 0.064 | 2.44 |
| xz | 0.018 | 0.026 | 3.40 |
| xy | 0.357 | 0.503 | 32.56 |

The first three add up to a volume coefficient of 53.5×10⁻⁶/K, and the shears are engineering strains. The tensor's principal values are −12.2, 21.3, 44.4×10⁻⁶/K. Zero-point motion alone swells the static cell by 0.39% in volume. The heat capacity at constant pressure adds T·V·α·C·α, which is 0.0930 k per atom at 300 K.

| T (K) | γ = αBV/Cv | α along a (10⁻⁶/K) | along b | along c | α volume | Volume over the static one (%) | Cp (J/(K mol of atoms)) |
| --- | --- | --- | --- | --- | --- | --- | --- |
| 30 | 2.156 | 8.46 | 5.07 | 17.85 | 20.43 | 0.417 | 6.635 |
| 40 | 1.962 | 9.90 | 5.56 | 23.88 | 26.84 | 0.441 | 9.592 |
| 50 | 1.859 | 10.97 | 6.00 | 28.40 | 31.96 | 0.470 | 12.064 |
| 75 | 1.727 | 12.83 | 6.93 | 35.23 | 40.44 | 0.562 | 16.479 |
| 100 | 1.662 | 14.02 | 7.60 | 38.65 | 45.22 | 0.669 | 19.212 |
| 125 | 1.624 | 14.80 | 8.06 | 40.52 | 48.08 | 0.786 | 20.958 |
| 150 | 1.601 | 15.33 | 8.38 | 41.65 | 49.89 | 0.909 | 22.118 |
| 200 | 1.576 | 15.95 | 8.75 | 42.85 | 51.92 | 1.164 | 23.511 |
| 250 | 1.563 | 16.28 | 8.94 | 43.44 | 52.95 | 1.426 | 24.298 |
| 300 | 1.556 | 16.47 | 9.06 | 43.76 | 53.54 | 1.693 | 24.810 |
| 350 | 1.552 | 16.59 | 9.13 | 43.97 | 53.90 | 1.961 | 25.181 |
| 400 | 1.549 | 16.67 | 9.18 | 44.10 | 54.14 | 2.231 | 25.473 |
| 450 | 1.547 | 16.72 | 9.21 | 44.19 | 54.31 | 2.503 | 25.717 |
| 500 | 1.546 | 16.76 | 9.24 | 44.25 | 54.43 | 2.775 | 25.931 |
| 600 | 1.544 | 16.82 | 9.27 | 44.34 | 54.59 | 3.320 | 26.304 |
| 700 | 1.543 | 16.85 | 9.29 | 44.39 | 54.69 | 3.866 | 26.638 |

Under 30 K the mesh is too coarse for the few modes that count. By 800 K the strain from warming has passed 1.7% in the mean or 3% in one direction, and a theory of first order gives no value.

#### The quasi-harmonic approximation over volume

At each of these volumes the cell's shape and the atoms were relaxed in the static potential, and the phonons were calculated again. Energies are in meV per atom, the static one being measured from the static minimum.

| Change (%) | Volume (Å³/atom) | Static energy | Static pressure (GPa) | Lowest mode (THz) | Mean (THz) | Phonons' free energy at 0 K | 300 K | 600 K | 900 K | In the fit |
| --- | --- | --- | --- | --- | --- | --- | --- | --- | --- | --- |
| 0.0 | 28.357 | 0.00 | 0.000 | 0.15 | 3.649 | 22.64 | −54.31 | −218.34 | −422.46 | no |
| 1.0 | 28.640 | 0.34 | −0.362 | 0.15 | 3.605 | 22.36 | −55.60 | −220.87 | −426.25 | no |
| 2.0 | 28.924 | 1.20 | −0.639 | 0.14 | 3.580 | 22.21 | −56.06 | −221.76 | −427.58 | no |
| 3.5 | 29.349 | 3.62 | −1.189 | 0.14 | 3.532 | 21.91 | −56.86 | −223.31 | −429.88 | no |
| 5.0 | 29.775 | 7.50 | −1.732 | 0.14 | 3.486 | 21.63 | −57.61 | −224.75 | −432.03 | no |
| 7.0 | 30.342 | 14.90 | −2.438 | 0.14 | 3.426 | 21.25 | −58.80 | −227.05 | −435.46 | no |
| 9.5 | 31.051 | 27.51 | −3.243 | 0.14 | 3.343 | 20.74 | −60.87 | −231.12 | −441.54 | no |

The scan's 2 volumes below the static one aren't shown, and the fit uses none of them.

Modes that are imaginary or under 0.1 THz are left out of the sums, and take their entropy with them. So the fit uses the longest run of volumes round the static one in which a real lowest mode keeps a third of its frequency, the share that is left out changes by under 0.05%, the cell relaxed, and the results lie on smooth curves.

Fewer than five volumes remain, or the least free energy lies outside them even at 0 K, so this route gives no value.

#### Error bars

The first-order calculation was repeated with a supercell of 156 atoms, a mesh of 8×8×2 and strains of ±1.0%. Its lowest mode is 0.22 THz. At 300 K the two runs give the following.

| Run | α along a (10⁻⁶/K) | along b | along c | α volume | γ = αBV/Cv | Static B (GPa) | Cp (J/(K mol of atoms)) | Entropy (J/(K mol of atoms)) |
| --- | --- | --- | --- | --- | --- | --- | --- | --- |
| Main | 16.47 | 9.06 | 43.76 | 53.54 | 1.56 | 40.92 | 24.81 | 43.35 |
| Repeated | 17.38 | 9.11 | 41.08 | 51.74 | 1.48 | 40.28 | 24.73 | 43.35 |

The potential was tested against r²SCAN+rVV10 in a cell of 52 atoms of ordering F2-5, at rest and with every atom moved at random by about 0.06 Å along each axis, one way and then the opposite way. The part of the forces that changes sign is harmonic, and the part that keeps its sign is anharmonic.

| Part | DFT's rms force (eV/Å) | The potential's over DFT's, by least squares | Rms miss |
| --- | --- | --- | --- |
| Harmonic | 0.3510 | 0.58 | 48% |
| Anharmonic | 0.0547 | 0.65 | 62% |

Scaling each set of constants to match DFT gives a further row. The expansion goes as the cubic constants over the square of the harmonic ones, γ as their plain ratio, B as the harmonic ones, and the entropy as −1.5R times their logarithm.

| Value | Source | Arithmetic | Change |
| --- | --- | --- | --- |
| Volume expansion, first order (10⁻⁶/K) | supercell, mesh and strain | 51.74 − 53.54 | −1.80 |
| Volume expansion, first order (10⁻⁶/K) | the overall force ratio to DFT | 53.54 × (0.58²/0.65 − 1) | −25.83 |
| Grüneisen parameter, αBV/Cv | supercell, mesh and strain | 1.48 − 1.56 | −0.08 |
| Grüneisen parameter, αBV/Cv | the overall force ratio to DFT | 1.56 × (0.58/0.65 − 1) | −0.17 |
| Cp (J/(K mol of atoms)) | supercell, mesh and strain | 24.73 − 24.81 | −0.08 |
| Cp (J/(K mol of atoms)) | the expansion's bar | 2 × 25.89/77.94 × 0.77, which is Cp − Cv; 77.94 is the sum of the principal expansions without their signs | 0.51 |
| Vibrational entropy (J/(K mol of atoms)) | supercell, mesh and strain | 43.35 − 43.35 | 0.00 |
| Vibrational entropy (J/(K mol of atoms)) | the overall force ratio to DFT | 1.5R × ln 0.58 | −6.79 |
| Static bulk modulus (GPa) | supercell, mesh and strain | 40.28 − 40.92 | −0.64 |
| Static bulk modulus (GPa) | the overall force ratio to DFT | 40.92 × (1/0.58 − 1) | 29.63 |

A value's bar is the root of the sum of the squares of its changes, and at least one in the last place that is printed.

### The polymorph's values

| At 300 K | Value | Error bar | The bar covers | Spread among orderings |
| --- | --- | --- | --- | --- |
| Volume expansion, first order (10⁻⁶/K) | 51.4 | ±32.4 | supercell, mesh and strain; the two theories (for some orderings); the overall force ratio to DFT | 0.7 |
| Grüneisen parameter, αBV/Cv | 1.35 | ±0.47 | supercell, mesh and strain; the two theories (for some orderings); the overall force ratio to DFT | 0.06 |
| Cp (J/(K mol of atoms)) | 24.97 | ±0.67 | supercell, mesh and strain; the expansion's bar | 0.05 |
| Vibrational entropy (J/(K mol of atoms)) | 44.08 | ±7.82 | supercell, mesh and strain; the overall force ratio to DFT | 0.22 |
| Static bulk modulus (GPa) | 37.1 | ±32.3 | supercell, mesh and strain; the overall force ratio to DFT | 1.2 |
| Cp (J/(g K)) | 0.189 | ±0.005 | supercell, mesh and strain; the expansion's bar | 0.000 |
| Debye temperature of the hot limit, from the mean square frequency (K) | 260 | not calculated | nothing | 1 |

The linear expansion of ordering F2-1 at 300 K, to first order and in 10⁻⁶/K, is:

| Run | Along a | Along b | Along c | Least principal value | Middle | Greatest |
| --- | --- | --- | --- | --- | --- | --- |
| Main | −16.2 | 17.7 | 50.5 | −19.9 | 19.7 | 51.4 |
| Repeated with other settings | −16.6 | 17.9 | 47.3 | −19.9 | 20.2 | 48.2 |

As a test, six supercells were drawn from the harmonic phonons' own distribution of displacements, with zero-point motion. This is the rms force that the harmonic constants miss in them, as a share of the whole, at the first of 100, 300 and 600 K where it passes 40%. A large share need not shift an element's mean frequency much.

| T (K) | All atoms of ordering F2-1 | P | Ca | Sm | Po |
| --- | --- | --- | --- | --- | --- |
| 600 | 44% | 34% | 33% | 49% | 42% |

| T (K) | All atoms of ordering F2-5 | P | Ca | Sm | Po |
| --- | --- | --- | --- | --- | --- |
| 600 | 41% | 34% | 30% | 45% | 41% |

Each error bar is the weighted mean of the orderings' own. No bar covers anharmonicity beyond the quasi-harmonic level or the functional's error. The test against DFT enters only as overall ratios of the forces in a fixed cell, and strains nothing, so the potential's error can be far over these bars, most of all in the bulk modulus. For ordering F2-5 the route over volume gave too little to compare with, so the expansion's bar lacks the two theories' difference, which may be its largest part. For these phonons DFT's structure of ordering F2-1 was relaxed afresh in PET-MAD, which changed it by −8.2% in volume and up to 0.68 Å in an atom's place. The phonons are those of the result, which can differ from the search's structure too. For these phonons DFT's structure of ordering F2-5 was relaxed afresh in PET-MAD, which changed it by −8.6% in volume and up to 0.70 Å in an atom's place. The phonons are those of the result, which can differ from the search's structure too. In ordering F2-1 44% of the rms force at 600 K isn't harmonic, so its values at that temperature and above are rough. In ordering F2-5 41% of the rms force at 600 K isn't harmonic, so its values at that temperature and above are rough. No separate long-range electric term is added to the phonons, so the splitting of longitudinal from transverse optical modes is missing at Γ and rough near it. Values above room temperature assume that the phase survives. The electrons' heat capacity is left out.

## Thermal conductivity of the lattice of polymorph F2

The potential here is PET-MAD (pet-mad-s v1.6.0), an open one that learned r²SCAN and covers these elements. It has no spin–orbit coupling, and no bar covers that. Po is given a mass of 208.98, and the heat and damage of radioactive decay are left out.

Phonons carry heat in two ways. Each mode travels as a particle until it is scattered, which gives κ = Σ c·v·v·τ/V from its heat capacity c, group velocity v and lifetime τ. Where branches lie closer together than their widths, heat also passes between them like a wave. That second part, the coherence, comes from the terms of the Green–Kubo formula that join two different branches at one wave vector, each weighted by a Lorentzian of their difference in frequency with the sum of their widths. It is negligible in simple crystals, but its share grows with temperature, and it can dominate in large or soft cells. Both need the modes' widths, and so the cubic part of the energy.

Polymorph F2 is an ensemble of orderings. The values are for ordering F2-1 (P1, 52 atoms) and ordering F2-5 (P1, 52 atoms), which stand for 91% and 9% of its weight at 300 K, each for itself and for any uncalculated orderings that are assigned to it. Its values are their averages with those weights, scaled to add up to one, at every temperature, and a spread is their weighted standard deviation. Each is a periodic ordering, so disorder within a crystal isn't included.

### Ordering F2-1

The structure (52 atoms in the primitive cell) is at rest in the potential, and its harmonic constants come from a supercell of 364 atoms.

#### How anharmonic it is

Six supercells were drawn at each temperature from the harmonic phonons' own distribution of displacements, with zero-point motion and without modes under 0.3 THz. The measure is the rms of the force that the harmonic constants miss, over the rms of the whole force. Perturbation theory is taken here to be rough where that passes 0.4.

| T (K) | All atoms | P | Ca | Sm | Po |
| --- | --- | --- | --- | --- | --- |
| 100 | 0.223 | 0.170 | 0.158 | 0.265 | 0.217 |
| 300 | 0.333 | 0.275 | 0.247 | 0.375 | 0.320 |
| 600 | 0.438 | 0.340 | 0.326 | 0.491 | 0.419 |

#### Third-order force constants

Each atom of the primitive cell was moved by ±0.03 Å along each axis, together with each atom within 6.89 Å of it, in a supercell of 156 atoms. That took 97,056 supercells. From the force F on a third atom, Φ = −[F(+,+) − F(+,−) − F(−,+) + F(−,−)]/(4h²), where h is the step. The constants were kept for the 81,064 ordered sets of three atoms, the first in the primitive cell, that all lie within that range of one another. They should not depend on the order of the three, and averaging over the orders changed them by 1.10%. They should also sum to zero over any one atom, since moving the whole crystal costs nothing. The cut-off breaks that rule slightly, and restoring it changed them by 3.45%.

#### Widths

A mode decays into two others, or merges with one, at a rate given by the golden rule, and its width is that rate over 2π. The sum runs over a mesh of 126 wave vectors, of which 64 are distinct, with tetrahedra for the conservation of energy. Natural isotopes add a width that doesn't depend on temperature. Widths here are full widths in THz, and a lifetime is τ = 1/(2π × width). These are the optical modes at Γ. The rule fails for a mode that is wider than its frequency, and overstates the isotopes' width in a flat branch. No separate long-range electric term is added to the phonons, so the splitting of longitudinal from transverse optical modes is missing at Γ and rough near it.

| Mode | THz | Width at 100 K | 300 K | 600 K | From isotopes | Lifetime at 300 K (ps) |
| --- | --- | --- | --- | --- | --- | --- |
| 4 | 0.51 | 0.0308 | 0.0959 | 0.1926 | 0.0000 | 1.66 |
| 5 | 0.59 | 0.0463 | 0.1446 | 0.2904 | 0.0000 | 1.10 |
| 6 | 0.70 | 0.0872 | 0.2719 | 0.5460 | 0.0000 | 0.585 |
| 7 | 0.72 | 0.0145 | 0.0470 | 0.0948 | 0.0000 | 3.39 |
| 8 | 0.78 | 0.1237 | 0.3875 | 0.7785 | 0.0000 | 0.411 |
| 9 | 0.80 | 0.0959 | 0.3013 | 0.6055 | 0.0001 | 0.528 |
| 10 | 0.88 | 0.0765 | 0.2415 | 0.4856 | 0.0000 | 0.659 |
| 11 | 0.93 | 0.0428 | 0.1372 | 0.2765 | 0.0000 | 1.16 |
| 12 | 1.01 | 0.0228 | 0.0724 | 0.1458 | 0.0000 | 2.20 |
| 13 | 1.03 | 0.0610 | 0.1958 | 0.3947 | 0.0000 | 0.812 |
| 14 | 1.06 | 0.0329 | 0.1065 | 0.2149 | 0.0001 | 1.49 |
| 15 | 1.09 | 0.0424 | 0.1363 | 0.2747 | 0.0001 | 1.17 |
| 16 | 1.11 | 0.0649 | 0.2080 | 0.4188 | 0.0001 | 0.765 |
| 17 | 1.13 | 0.0267 | 0.0863 | 0.1740 | 0.0001 | 1.84 |
| 18 | 1.14 | 0.0485 | 0.1559 | 0.3141 | 0.0002 | 1.02 |
| 19 | 1.17 | 0.0485 | 0.1560 | 0.3143 | 0.0002 | 1.02 |
| 20 | 1.19 | 0.0371 | 0.1209 | 0.2439 | 0.0002 | 1.31 |
| 21 | 1.25 | 0.0371 | 0.1210 | 0.2442 | 0.0002 | 1.31 |
| 22 | 1.28 | 0.0411 | 0.1321 | 0.2661 | 0.0001 | 1.20 |
| 23 | 1.33 | 0.0730 | 0.2335 | 0.4703 | 0.0001 | 0.681 |
| 24 | 1.35 | 0.0524 | 0.1679 | 0.3382 | 0.0002 | 0.947 |
| 25 | 1.36 | 0.0325 | 0.1040 | 0.2093 | 0.0001 | 1.53 |
| 26 | 1.40 | 0.0493 | 0.1550 | 0.3116 | 0.0001 | 1.03 |
| 27 | 1.41 | 0.0311 | 0.0982 | 0.1974 | 0.0001 | 1.62 |
| 28 | 1.43 | 0.0294 | 0.0952 | 0.1919 | 0.0001 | 1.67 |
| 29 | 1.48 | 0.0704 | 0.2207 | 0.4434 | 0.0001 | 0.721 |
| 30 | 1.52 | 0.0767 | 0.2397 | 0.4815 | 0.0002 | 0.663 |
| 31 | 1.54 | 0.0524 | 0.1640 | 0.3295 | 0.0001 | 0.970 |
| 32 | 1.58 | 0.0988 | 0.3049 | 0.6117 | 0.0004 | 0.521 |
| 33 | 1.60 | 0.1266 | 0.3900 | 0.7823 | 0.0004 | 0.408 |
| 34 | 1.64 | 0.0760 | 0.2375 | 0.4771 | 0.0005 | 0.669 |
| 35 | 1.66 | 0.0689 | 0.2147 | 0.4314 | 0.0001 | 0.741 |
| 36 | 1.67 | 0.0443 | 0.1407 | 0.2832 | 0.0004 | 1.13 |
| 37 | 1.72 | 0.1900 | 0.5769 | 1.1554 | 0.0003 | 0.276 |
| 38 | 1.78 | 0.0663 | 0.2061 | 0.4139 | 0.0004 | 0.771 |
| 39 | 1.80 | 0.1189 | 0.3627 | 0.7269 | 0.0003 | 0.438 |
| 40 | 1.89 | 0.0765 | 0.2359 | 0.4734 | 0.0004 | 0.673 |
| 41 | 1.89 | 0.0620 | 0.1933 | 0.3885 | 0.0010 | 0.819 |
| 42 | 1.92 | 0.0361 | 0.1143 | 0.2299 | 0.0003 | 1.39 |
| 43 | 1.93 | 0.0312 | 0.0989 | 0.1990 | 0.0007 | 1.60 |
| 44 | 1.96 | 0.0469 | 0.1453 | 0.2916 | 0.0006 | 1.09 |
| 45 | 1.97 | 0.0236 | 0.0748 | 0.1506 | 0.0003 | 2.12 |
| 46 | 1.99 | 0.0345 | 0.1081 | 0.2172 | 0.0006 | 1.46 |
| 47 | 2.12 | 0.0614 | 0.1901 | 0.3816 | 0.0005 | 0.835 |
| 48 | 2.18 | 0.0604 | 0.1830 | 0.3666 | 0.0002 | 0.869 |
| 49 | 2.21 | 0.0797 | 0.2398 | 0.4799 | 0.0007 | 0.662 |
| 50 | 2.30 | 0.0368 | 0.1120 | 0.2243 | 0.0001 | 1.42 |
| 51 | 2.32 | 0.0607 | 0.1849 | 0.3705 | 0.0007 | 0.857 |
| 52 | 2.35 | 0.0694 | 0.2092 | 0.4188 | 0.0013 | 0.756 |
| 53 | 2.41 | 0.0825 | 0.2473 | 0.4947 | 0.0008 | 0.642 |
| 54 | 2.43 | 0.1099 | 0.3281 | 0.6562 | 0.0024 | 0.482 |
| 55 | 2.47 | 0.0715 | 0.2141 | 0.4283 | 0.0008 | 0.740 |
| 56 | 2.51 | 0.0814 | 0.2429 | 0.4856 | 0.0003 | 0.654 |
| 57 | 2.54 | 0.0823 | 0.2451 | 0.4899 | 0.0013 | 0.646 |
| 58 | 2.57 | 0.0788 | 0.2348 | 0.4694 | 0.0009 | 0.675 |
| 59 | 2.59 | 0.0611 | 0.1830 | 0.3660 | 0.0008 | 0.866 |
| 60 | 2.61 | 0.0500 | 0.1498 | 0.2995 | 0.0009 | 1.06 |
| 61 | 2.64 | 0.0527 | 0.1576 | 0.3151 | 0.0014 | 1.00 |
| 62 | 2.65 | 0.0589 | 0.1756 | 0.3510 | 0.0010 | 0.901 |
| 63 | 2.67 | 0.0747 | 0.2229 | 0.4456 | 0.0016 | 0.709 |
| 64 | 2.68 | 0.0694 | 0.2065 | 0.4127 | 0.0019 | 0.764 |
| 65 | 2.69 | 0.0623 | 0.1860 | 0.3718 | 0.0013 | 0.850 |
| 66 | 2.69 | 0.0785 | 0.2336 | 0.4669 | 0.0009 | 0.679 |
| 67 | 2.71 | 0.0839 | 0.2477 | 0.4947 | 0.0016 | 0.638 |
| 68 | 2.75 | 0.0699 | 0.2080 | 0.4158 | 0.0011 | 0.761 |
| 69 | 2.78 | 0.0861 | 0.2550 | 0.5093 | 0.0005 | 0.623 |
| 70 | 2.81 | 0.1222 | 0.3591 | 0.7170 | 0.0011 | 0.442 |
| 71 | 2.85 | 0.0911 | 0.2693 | 0.5380 | 0.0024 | 0.586 |
| 72 | 2.86 | 0.0947 | 0.2794 | 0.5580 | 0.0013 | 0.567 |
| 73 | 2.90 | 0.0769 | 0.2276 | 0.4547 | 0.0005 | 0.698 |
| 74 | 2.92 | 0.0437 | 0.1297 | 0.2592 | 0.0046 | 1.19 |
| 75 | 2.94 | 0.0466 | 0.1380 | 0.2758 | 0.0010 | 1.15 |
| 76 | 2.97 | 0.0473 | 0.1402 | 0.2802 | 0.0008 | 1.13 |
| 77 | 3.00 | 0.0832 | 0.2447 | 0.4887 | 0.0013 | 0.647 |
| 78 | 3.01 | 0.0735 | 0.2168 | 0.4329 | 0.0041 | 0.721 |
| 79 | 3.07 | 0.0406 | 0.1207 | 0.2414 | 0.0020 | 1.30 |
| 80 | 3.09 | 0.0249 | 0.0736 | 0.1470 | 0.0068 | 1.98 |
| 81 | 3.11 | 0.0287 | 0.0844 | 0.1686 | 0.0069 | 1.74 |
| 82 | 3.13 | 0.0454 | 0.1338 | 0.2672 | 0.0038 | 1.16 |
| 83 | 3.15 | 0.0402 | 0.1192 | 0.2381 | 0.0028 | 1.31 |
| 84 | 3.16 | 0.0384 | 0.1133 | 0.2263 | 0.0050 | 1.35 |
| 85 | 3.18 | 0.0416 | 0.1231 | 0.2459 | 0.0043 | 1.25 |
| 86 | 3.20 | 0.0293 | 0.0865 | 0.1728 | 0.0124 | 1.61 |
| 87 | 3.22 | 0.0642 | 0.1892 | 0.3779 | 0.0018 | 0.833 |
| 88 | 3.24 | 0.0472 | 0.1391 | 0.2777 | 0.0036 | 1.12 |
| 89 | 3.27 | 0.0443 | 0.1301 | 0.2597 | 0.0018 | 1.21 |
| 90 | 3.27 | 0.0644 | 0.1884 | 0.3759 | 0.0011 | 0.840 |
| 91 | 3.29 | 0.0482 | 0.1418 | 0.2831 | 0.0035 | 1.10 |
| 92 | 3.32 | 0.0413 | 0.1213 | 0.2421 | 0.0039 | 1.27 |
| 93 | 3.34 | 0.0377 | 0.1108 | 0.2212 | 0.0058 | 1.36 |
| 94 | 3.35 | 0.0392 | 0.1147 | 0.2289 | 0.0038 | 1.34 |
| 95 | 3.38 | 0.0316 | 0.0923 | 0.1842 | 0.0069 | 1.60 |
| 96 | 3.42 | 0.0566 | 0.1658 | 0.3310 | 0.0036 | 0.939 |
| 97 | 3.46 | 0.0234 | 0.0686 | 0.1369 | 0.0018 | 2.26 |
| 98 | 3.56 | 0.0831 | 0.2405 | 0.4794 | 0.0004 | 0.661 |
| 99 | 3.60 | 0.0572 | 0.1666 | 0.3324 | 0.0042 | 0.932 |
| 100 | 3.65 | 0.0323 | 0.0943 | 0.1881 | 0.0132 | 1.48 |
| 101 | 3.69 | 0.0603 | 0.1778 | 0.3551 | 0.0079 | 0.857 |
| 102 | 3.71 | 0.0622 | 0.1894 | 0.3796 | 0.0057 | 0.816 |
| 103 | 3.74 | 0.0619 | 0.1854 | 0.3709 | 0.0067 | 0.829 |
| 104 | 3.75 | 0.0710 | 0.2071 | 0.4132 | 0.0076 | 0.741 |
| 105 | 3.76 | 0.0644 | 0.1875 | 0.3740 | 0.0047 | 0.828 |
| 106 | 3.89 | 0.0326 | 0.1032 | 0.2077 | 0.0102 | 1.40 |
| 107 | 3.92 | 0.0346 | 0.1097 | 0.2209 | 0.0058 | 1.38 |
| 108 | 3.94 | 0.0394 | 0.1153 | 0.2300 | 0.0051 | 1.32 |
| 109 | 3.95 | 0.0372 | 0.1164 | 0.2339 | 0.0036 | 1.33 |
| 110 | 4.16 | 0.0468 | 0.1336 | 0.2659 | 0.0045 | 1.15 |
| 111 | 4.18 | 0.0588 | 0.1675 | 0.3334 | 0.0037 | 0.929 |
| 112 | 4.22 | 0.0532 | 0.1518 | 0.3022 | 0.0011 | 1.04 |
| 113 | 4.61 | 0.1810 | 0.5105 | 1.0150 | 0.0000 | 0.312 |
| 114 | 4.82 | 0.0427 | 0.1295 | 0.2594 | 0.1726 | 0.527 |
| 115 | 4.93 | 0.0401 | 0.1214 | 0.2433 | 0.0066 | 1.24 |
| 116 | 4.95 | 0.0459 | 0.1395 | 0.2796 | 0.0028 | 1.12 |
| 117 | 5.14 | 0.0636 | 0.1914 | 0.3832 | 0.0089 | 0.795 |
| 118 | 5.20 | 0.0661 | 0.1974 | 0.3948 | 0.0019 | 0.799 |
| 119 | 5.20 | 0.0643 | 0.1916 | 0.3832 | 0.0006 | 0.828 |
| 120 | 5.40 | 0.0986 | 0.2910 | 0.5814 | 0.0001 | 0.547 |
| 121 | 5.57 | 0.1638 | 0.5393 | 1.0896 | 0.0001 | 0.295 |
| 122 | 5.66 | 0.1398 | 0.4579 | 0.9248 | 0.0001 | 0.348 |
| 123 | 5.78 | 0.1038 | 0.3371 | 0.6802 | 0.0003 | 0.472 |
| 124 | 5.84 | 0.1078 | 0.3524 | 0.7115 | 0.0001 | 0.451 |
| 125 | 5.87 | 0.1086 | 0.3526 | 0.7115 | 0.0003 | 0.451 |
| 126 | 5.92 | 0.1394 | 0.4567 | 0.9225 | 0.0000 | 0.348 |
| 127 | 5.96 | 0.1183 | 0.3869 | 0.7813 | 0.0000 | 0.411 |
| 128 | 6.13 | 0.0669 | 0.2075 | 0.4167 | 0.0003 | 0.766 |
| 129 | 6.20 | 0.0886 | 0.2746 | 0.5514 | 0.0003 | 0.579 |
| 130 | 6.22 | 0.0723 | 0.2240 | 0.4500 | 0.0003 | 0.710 |
| 131 | 6.36 | 0.0810 | 0.2436 | 0.4878 | 0.0028 | 0.646 |
| 132 | 6.47 | 0.0919 | 0.2880 | 0.5793 | 0.0001 | 0.552 |
| 133 | 6.51 | 0.0951 | 0.2854 | 0.5712 | 0.0000 | 0.558 |
| 134 | 6.56 | 0.0996 | 0.3021 | 0.6054 | 0.0001 | 0.527 |
| 135 | 6.86 | 0.0793 | 0.2516 | 0.5069 | 0.0002 | 0.632 |
| 136 | 6.90 | 0.1830 | 0.5288 | 1.0540 | 0.0001 | 0.301 |
| 137 | 6.93 | 0.1383 | 0.4072 | 0.8135 | 0.0001 | 0.391 |
| 138 | 6.95 | 0.1457 | 0.4168 | 0.8298 | 0.0001 | 0.382 |
| 139 | 7.01 | 0.1000 | 0.2934 | 0.5860 | 0.0000 | 0.542 |
| 140 | 7.09 | 0.0625 | 0.1956 | 0.3935 | 0.0001 | 0.813 |
| 141 | 7.15 | 0.0641 | 0.2001 | 0.4026 | 0.0001 | 0.795 |
| 142 | 7.21 | 0.2154 | 0.5981 | 1.1866 | 0.0000 | 0.266 |
| 143 | 7.28 | 0.2838 | 0.7852 | 1.5570 | 0.0000 | 0.203 |
| 144 | 7.32 | 0.2280 | 0.6224 | 1.2321 | 0.0000 | 0.256 |
| 145 | 7.52 | 0.2815 | 0.7631 | 1.5094 | 0.0000 | 0.209 |
| 146 | 7.63 | 0.2684 | 0.7196 | 1.4213 | 0.0000 | 0.221 |
| 147 | 7.69 | 0.3139 | 0.8423 | 1.6638 | 0.0000 | 0.189 |
| 148 | 7.83 | 0.0398 | 0.1175 | 0.2347 | 0.0000 | 1.35 |
| 149 | 7.89 | 0.0303 | 0.0905 | 0.1812 | 0.0004 | 1.75 |
| 150 | 7.96 | 0.0476 | 0.1324 | 0.2626 | 0.0001 | 1.20 |
| 151 | 8.14 | 0.0683 | 0.1856 | 0.3671 | 0.0002 | 0.857 |
| 152 | 8.22 | 0.0847 | 0.2281 | 0.4506 | 0.0000 | 0.698 |
| 153 | 8.38 | 0.2748 | 0.7087 | 1.3933 | 0.0000 | 0.225 |
| 154 | 8.81 | 0.0560 | 0.1459 | 0.2871 | 0.0000 | 1.09 |
| 155 | 8.99 | 0.0565 | 0.1454 | 0.2856 | 0.0000 | 1.09 |
| 156 | 9.05 | 0.0781 | 0.2017 | 0.3963 | 0.0000 | 0.789 |

Over the whole mesh at 300 K, with the branches numbered by frequency and the means weighted by heat capacity:

| Branch | Mean THz | Heat capacity (kJ/(m³ K)) | Mean speed (km/s) | Mean width (THz) | Particle conductivity (mW/(m K)) |
| --- | --- | --- | --- | --- | --- |
| 1 | 0.58 | 9.3 | 0.627 | 0.0716 | 8.8 |
| 2 | 0.67 | 9.3 | 0.668 | 0.0912 | 9.6 |
| 3 | 0.72 | 9.3 | 0.601 | 0.1024 | 4.5 |
| 4 | 0.77 | 9.3 | 0.533 | 0.1219 | 2.3 |
| 5 | 0.81 | 9.3 | 0.485 | 0.1631 | 1.7 |
| 6 | 0.85 | 9.3 | 0.498 | 0.1616 | 1.3 |
| 7 | 0.89 | 9.3 | 0.496 | 0.1344 | 1.1 |
| 8 | 0.92 | 9.3 | 0.420 | 0.2097 | 0.8 |
| 9 | 0.96 | 9.3 | 0.403 | 0.2296 | 0.5 |
| 10 | 1.00 | 9.3 | 0.416 | 0.1719 | 0.9 |
| 11 | 1.04 | 9.3 | 0.297 | 0.1458 | 0.5 |
| 12 | 1.09 | 9.3 | 0.242 | 0.1500 | 0.3 |
| 13 | 1.11 | 9.3 | 0.266 | 0.1353 | 0.6 |
| 14 | 1.14 | 9.3 | 0.201 | 0.1442 | 0.2 |
| 15 | 1.16 | 9.3 | 0.210 | 0.1447 | 0.2 |
| 16 | 1.18 | 9.3 | 0.235 | 0.1295 | 0.3 |
| 17 | 1.20 | 9.3 | 0.226 | 0.1290 | 0.3 |
| 18 | 1.23 | 9.3 | 0.210 | 0.1285 | 0.2 |
| 19 | 1.25 | 9.3 | 0.219 | 0.1368 | 0.2 |
| 20 | 1.28 | 9.3 | 0.258 | 0.1354 | 0.4 |
| 21 | 1.31 | 9.3 | 0.286 | 0.1371 | 0.5 |
| 22 | 1.34 | 9.3 | 0.210 | 0.1420 | 0.2 |
| 23 | 1.37 | 9.3 | 0.233 | 0.1438 | 0.3 |
| 24 | 1.40 | 9.3 | 0.213 | 0.1588 | 0.2 |
| 25 | 1.42 | 9.3 | 0.227 | 0.1342 | 0.3 |
| 26 | 1.45 | 9.3 | 0.188 | 0.1458 | 0.2 |
| 27 | 1.47 | 9.3 | 0.175 | 0.1611 | 0.1 |
| 28 | 1.50 | 9.3 | 0.191 | 0.1581 | 0.2 |
| 29 | 1.53 | 9.3 | 0.214 | 0.1728 | 0.2 |
| 30 | 1.56 | 9.3 | 0.221 | 0.1820 | 0.2 |
| 31 | 1.59 | 9.3 | 0.255 | 0.1937 | 0.3 |
| 32 | 1.62 | 9.3 | 0.240 | 0.2460 | 0.2 |
| 33 | 1.65 | 9.3 | 0.270 | 0.2994 | 0.2 |
| 34 | 1.68 | 9.3 | 0.202 | 0.3020 | 0.1 |
| 35 | 1.71 | 9.3 | 0.202 | 0.2990 | 0.1 |
| 36 | 1.74 | 9.3 | 0.226 | 0.2993 | 0.1 |
| 37 | 1.77 | 9.3 | 0.208 | 0.3086 | 0.1 |
| 38 | 1.82 | 9.3 | 0.175 | 0.2988 | 0.1 |
| 39 | 1.84 | 9.3 | 0.166 | 0.2803 | 0.1 |
| 40 | 1.88 | 9.3 | 0.141 | 0.2182 | 0.1 |
| 41 | 1.90 | 9.3 | 0.161 | 0.2544 | 0.1 |
| 42 | 1.93 | 9.3 | 0.167 | 0.2345 | 0.1 |
| 43 | 1.96 | 9.3 | 0.179 | 0.1889 | 0.1 |
| 44 | 1.99 | 9.3 | 0.209 | 0.2136 | 0.1 |
| 45 | 2.03 | 9.3 | 0.215 | 0.2256 | 0.2 |
| 46 | 2.07 | 9.3 | 0.207 | 0.1905 | 0.2 |
| 47 | 2.11 | 9.3 | 0.305 | 0.1906 | 0.3 |
| 48 | 2.17 | 9.3 | 0.298 | 0.1533 | 0.4 |
| 49 | 2.24 | 9.3 | 0.255 | 0.1912 | 0.2 |
| 50 | 2.31 | 9.3 | 0.199 | 0.1941 | 0.2 |
| 51 | 2.34 | 9.3 | 0.140 | 0.2900 | 0.1 |
| 52 | 2.36 | 9.2 | 0.140 | 0.2502 | 0.1 |
| 53 | 2.39 | 9.2 | 0.167 | 0.2398 | 0.1 |
| 54 | 2.42 | 9.2 | 0.155 | 0.2668 | 0.1 |
| 55 | 2.44 | 9.2 | 0.165 | 0.2309 | 0.1 |
| 56 | 2.47 | 9.2 | 0.153 | 0.2143 | 0.1 |
| 57 | 2.50 | 9.2 | 0.158 | 0.2037 | 0.1 |
| 58 | 2.53 | 9.2 | 0.201 | 0.2124 | 0.1 |
| 59 | 2.56 | 9.2 | 0.166 | 0.2215 | 0.1 |
| 60 | 2.58 | 9.2 | 0.175 | 0.2225 | 0.1 |
| 61 | 2.61 | 9.2 | 0.197 | 0.2321 | 0.1 |
| 62 | 2.64 | 9.2 | 0.166 | 0.2082 | 0.1 |
| 63 | 2.66 | 9.2 | 0.158 | 0.2180 | 0.1 |
| 64 | 2.68 | 9.2 | 0.182 | 0.2130 | 0.1 |
| 65 | 2.71 | 9.2 | 0.168 | 0.2137 | 0.1 |
| 66 | 2.73 | 9.2 | 0.167 | 0.2172 | 0.1 |
| 67 | 2.75 | 9.2 | 0.163 | 0.2278 | 0.1 |
| 68 | 2.77 | 9.2 | 0.190 | 0.2289 | 0.1 |
| 69 | 2.80 | 9.2 | 0.209 | 0.2282 | 0.1 |
| 70 | 2.82 | 9.2 | 0.153 | 0.2258 | 0.1 |
| 71 | 2.85 | 9.2 | 0.152 | 0.2337 | 0.1 |
| 72 | 2.87 | 9.2 | 0.133 | 0.1971 | 0.1 |
| 73 | 2.89 | 9.2 | 0.136 | 0.2004 | 0.1 |
| 74 | 2.92 | 9.2 | 0.142 | 0.1716 | 0.1 |
| 75 | 2.95 | 9.2 | 0.173 | 0.1579 | 0.1 |
| 76 | 2.99 | 9.2 | 0.150 | 0.1459 | 0.1 |
| 77 | 3.02 | 9.2 | 0.139 | 0.1508 | 0.1 |
| 78 | 3.05 | 9.2 | 0.137 | 0.1500 | 0.1 |
| 79 | 3.08 | 9.2 | 0.135 | 0.1465 | 0.1 |
| 80 | 3.09 | 9.2 | 0.119 | 0.1429 | 0.1 |
| 81 | 3.12 | 9.2 | 0.102 | 0.1445 | 0.0 |
| 82 | 3.13 | 9.2 | 0.107 | 0.1481 | 0.0 |
| 83 | 3.15 | 9.2 | 0.085 | 0.1458 | 0.0 |
| 84 | 3.16 | 9.2 | 0.087 | 0.1434 | 0.0 |
| 85 | 3.18 | 9.2 | 0.097 | 0.1298 | 0.0 |
| 86 | 3.21 | 9.2 | 0.091 | 0.1260 | 0.0 |
| 87 | 3.25 | 9.2 | 0.096 | 0.1222 | 0.0 |
| 88 | 3.29 | 9.1 | 0.126 | 0.1179 | 0.1 |
| 89 | 3.32 | 9.1 | 0.143 | 0.1149 | 0.1 |
| 90 | 3.34 | 9.1 | 0.121 | 0.1189 | 0.1 |
| 91 | 3.35 | 9.1 | 0.124 | 0.1193 | 0.1 |
| 92 | 3.36 | 9.1 | 0.110 | 0.1171 | 0.1 |
| 93 | 3.39 | 9.1 | 0.123 | 0.1177 | 0.1 |
| 94 | 3.41 | 9.1 | 0.150 | 0.1191 | 0.1 |
| 95 | 3.43 | 9.1 | 0.147 | 0.1178 | 0.1 |
| 96 | 3.46 | 9.1 | 0.135 | 0.1268 | 0.1 |
| 97 | 3.49 | 9.1 | 0.105 | 0.1108 | 0.1 |
| 98 | 3.55 | 9.1 | 0.180 | 0.1201 | 0.2 |
| 99 | 3.61 | 9.1 | 0.130 | 0.1235 | 0.1 |
| 100 | 3.65 | 9.1 | 0.084 | 0.1278 | 0.0 |
| 101 | 3.69 | 9.1 | 0.068 | 0.1332 | 0.0 |
| 102 | 3.74 | 9.1 | 0.166 | 0.1801 | 0.1 |
| 103 | 3.78 | 9.1 | 0.336 | 0.1749 | 0.4 |
| 104 | 3.83 | 9.1 | 0.401 | 0.1740 | 0.5 |
| 105 | 3.86 | 9.1 | 0.339 | 0.1633 | 0.4 |
| 106 | 3.94 | 9.1 | 0.383 | 0.1603 | 0.6 |
| 107 | 3.98 | 9.1 | 0.378 | 0.1512 | 0.7 |
| 108 | 4.02 | 9.0 | 0.353 | 0.1465 | 0.6 |
| 109 | 4.06 | 9.0 | 0.474 | 0.1527 | 0.9 |
| 110 | 4.11 | 9.0 | 0.361 | 0.1474 | 0.7 |
| 111 | 4.16 | 9.0 | 0.584 | 0.1641 | 1.6 |
| 112 | 4.24 | 9.0 | 0.685 | 0.1678 | 2.1 |
| 113 | 4.43 | 9.0 | 0.763 | 0.2902 | 1.9 |
| 114 | 4.64 | 8.9 | 0.828 | 0.1442 | 3.5 |
| 115 | 4.78 | 8.9 | 0.580 | 0.1403 | 1.6 |
| 116 | 4.86 | 8.9 | 0.291 | 0.1476 | 0.4 |
| 117 | 4.97 | 8.9 | 0.411 | 0.1844 | 0.5 |
| 118 | 5.05 | 8.9 | 0.326 | 0.1996 | 0.3 |
| 119 | 5.13 | 8.9 | 0.303 | 0.2236 | 0.2 |
| 120 | 5.29 | 8.8 | 0.340 | 0.2505 | 0.2 |
| 121 | 5.62 | 8.8 | 0.322 | 0.5020 | 0.1 |
| 122 | 5.77 | 8.7 | 0.459 | 0.4355 | 0.3 |
| 123 | 5.85 | 8.7 | 0.311 | 0.3428 | 0.2 |
| 124 | 5.94 | 8.7 | 0.503 | 0.3468 | 0.5 |
| 125 | 6.01 | 8.7 | 0.564 | 0.2913 | 0.6 |
| 126 | 6.07 | 8.7 | 0.487 | 0.2800 | 0.5 |
| 127 | 6.13 | 8.6 | 0.383 | 0.2666 | 0.3 |
| 128 | 6.20 | 8.6 | 0.382 | 0.2457 | 0.4 |
| 129 | 6.26 | 8.6 | 0.362 | 0.2510 | 0.3 |
| 130 | 6.31 | 8.6 | 0.212 | 0.2264 | 0.1 |
| 131 | 6.38 | 8.6 | 0.282 | 0.2433 | 0.2 |
| 132 | 6.43 | 8.6 | 0.310 | 0.2711 | 0.2 |
| 133 | 6.50 | 8.6 | 0.218 | 0.2861 | 0.1 |
| 134 | 6.57 | 8.5 | 0.304 | 0.3465 | 0.1 |
| 135 | 6.71 | 8.5 | 0.357 | 0.3679 | 0.2 |
| 136 | 6.76 | 8.5 | 0.342 | 0.4238 | 0.2 |
| 137 | 6.80 | 8.5 | 0.275 | 0.4786 | 0.1 |
| 138 | 6.85 | 8.5 | 0.206 | 0.3811 | 0.1 |
| 139 | 6.90 | 8.5 | 0.251 | 0.3082 | 0.1 |
| 140 | 6.94 | 8.5 | 0.311 | 0.2998 | 0.2 |
| 141 | 7.00 | 8.4 | 0.378 | 0.4416 | 0.2 |
| 142 | 7.06 | 8.4 | 0.251 | 0.3181 | 0.1 |
| 143 | 7.10 | 8.4 | 0.291 | 0.4048 | 0.1 |
| 144 | 7.15 | 8.4 | 0.354 | 0.4723 | 0.1 |
| 145 | 7.38 | 8.3 | 0.654 | 0.6908 | 0.4 |
| 146 | 7.67 | 8.3 | 0.644 | 0.7865 | 0.3 |
| 147 | 7.85 | 8.2 | 0.216 | 0.3358 | 0.1 |
| 148 | 7.91 | 8.2 | 0.272 | 0.4385 | 0.1 |
| 149 | 7.94 | 8.2 | 0.158 | 0.2768 | 0.1 |
| 150 | 8.00 | 8.2 | 0.109 | 0.1742 | 0.0 |
| 151 | 8.09 | 8.2 | 0.202 | 0.1575 | 0.1 |
| 152 | 8.19 | 8.1 | 0.392 | 0.6535 | 0.1 |
| 153 | 8.44 | 8.1 | 0.517 | 0.3120 | 0.6 |
| 154 | 8.70 | 8.0 | 0.350 | 0.1635 | 0.4 |
| 155 | 8.85 | 7.9 | 0.403 | 0.1660 | 0.5 |
| 156 | 8.97 | 7.9 | 0.180 | 0.1605 | 0.1 |

The heat capacity comes to 1.41 MJ/(m³ K), and the last column to 0.0697 W/(m K). The mean mode moves at 0.27 km/s and has a width of 0.22 THz, against a mean spacing between branches of 9.05/156 = 0.058 THz. Weighted by the particle conductivity, the median speed is 0.88 km/s, the median lifetime 1.3 ps and the median mean free path 1.2 nm.

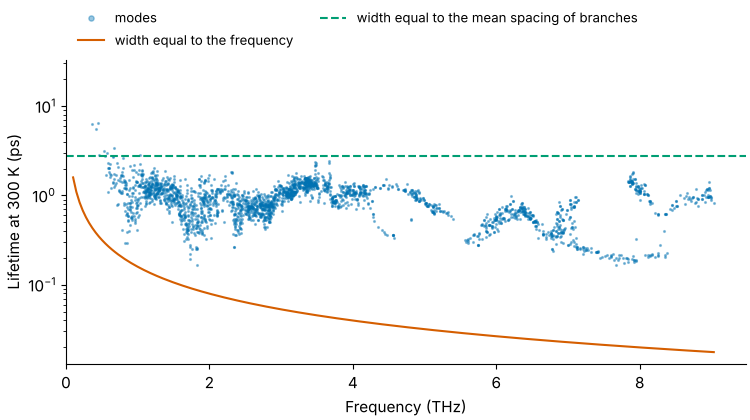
The lifetimes at 300 K of 2,500 modes of ordering F2-1, picked at random from the mesh's distinct wave vectors. Modes below the dashed line overlap their neighbours, as do some above it where branches crowd. Below the solid line a mode would hardly oscillate, and none of those drawn lies there.

#### The conductivity

Conductivities are in W/(m K). x, y and z are the Cartesian axes in which the conventional cell's unit vectors are a = (1.000, 0.004, 0.003), b = (0.496, 0.869, 0.004), c = (0.084, 0.149, 0.985).

| T (K) | xx | yy | zz | yz | xz | xy | Mean as particles | Mean between branches | Mean in total | Width ÷ frequency, capped at 100%, mean by heat capacity |
| --- | --- | --- | --- | --- | --- | --- | --- | --- | --- | --- |
| 50 | 0.454 | 0.465 | 0.299 | −0.008 | −0.005 | 0.008 | 0.312 | 0.094 | 0.406 | 1.5% |
| 100 | 0.387 | 0.396 | 0.229 | −0.004 | −0.003 | −0.004 | 0.182 | 0.155 | 0.337 | 2.8% |
| 150 | 0.351 | 0.357 | 0.216 | −0.003 | −0.003 | −0.004 | 0.131 | 0.177 | 0.308 | 4.1% |
| 200 | 0.325 | 0.329 | 0.213 | −0.003 | −0.003 | −0.003 | 0.102 | 0.187 | 0.289 | 5.3% |
| 300 | 0.289 | 0.291 | 0.212 | −0.002 | −0.003 | −0.002 | 0.070 | 0.194 | 0.264 | 7.9% |
| 400 | 0.267 | 0.268 | 0.212 | −0.002 | −0.003 | −0.001 | 0.053 | 0.196 | 0.249 | 10.5% |
| 500 | 0.251 | 0.252 | 0.211 | −0.001 | −0.003 | 0.000 | 0.043 | 0.195 | 0.238 | 13.1% |
| 600 | 0.239 | 0.240 | 0.209 | −0.001 | −0.003 | 0.000 | 0.036 | 0.194 | 0.229 | 15.7% |
| 750 | 0.226 | 0.226 | 0.206 | −0.001 | −0.003 | 0.000 | 0.029 | 0.191 | 0.219 | 19.6% |
| 900 | 0.215 | 0.216 | 0.201 | −0.001 | −0.003 | 0.000 | 0.024 | 0.187 | 0.211 | 23.4% |

At 300 K the principal values are 0.212, 0.288 and 0.292, and the terms between branches give 74% of the mean. From 300 to 600 K the mean goes as T to the power −0.20, where particles with a classical heat capacity would give −1. The value at 50 K hangs on few modes, and is the least sure.

With the heat capacity C, the mean conductivity gives the diffusivity κ/C, which sets how fast a change of temperature spreads, and the effusivity √(κC), which sets how much heat a surface takes up.

| T (K) | κ (W/(m K)) | C (MJ/(m³ K)) | Diffusivity (mm²/s) | Effusivity (W √s/(m² K)) |
| --- | --- | --- | --- | --- |
| 100 | 0.337 | 1.12 | 0.302 | 610 |
| 300 | 0.264 | 1.41 | 0.188 | 610 |
| 600 | 0.229 | 1.45 | 0.159 | 580 |

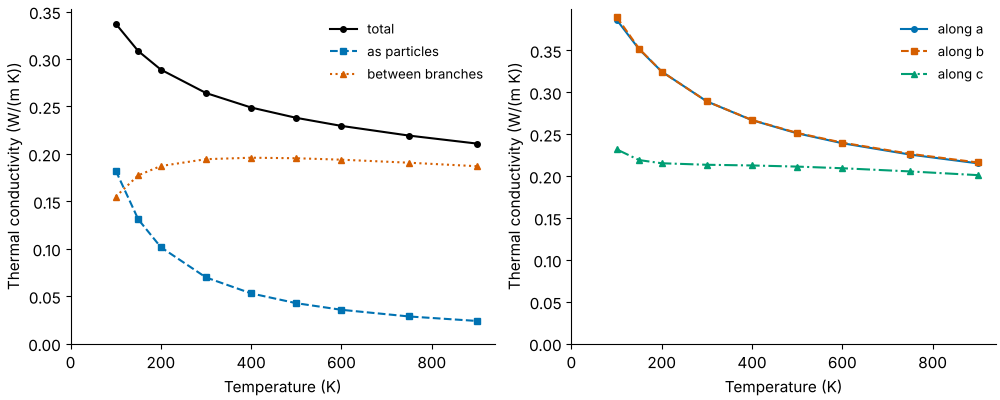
The lattice's thermal conductivity of ordering F2-1, from the first run (on a mesh, with Lorentzian lines), as the mean over directions with its two parts (left), and in total along the conventional cell's axes (right).

#### Which phonons carry it

| Frequency (THz) | Particle conductivity at 300 K (mW/(m K)) |
| --- | --- |
| 0.00 to 0.45 | 14.0 |
| 0.45 to 0.90 | 15.9 |
| 0.90 to 1.36 | 5.8 |
| 1.36 to 1.81 | 2.5 |
| 1.81 to 2.26 | 1.8 |
| 2.26 to 2.71 | 1.4 |
| 2.71 to 3.17 | 1.3 |
| 3.17 to 3.62 | 1.3 |
| 3.62 to 4.07 | 3.8 |
| 4.07 to 4.52 | 8.0 |
| 4.52 to 4.98 | 4.7 |
| 4.98 to 5.43 | 1.0 |
| 5.43 to 5.88 | 0.6 |
| 5.88 to 6.33 | 2.8 |
| 6.33 to 6.79 | 1.0 |
| 6.79 to 7.24 | 1.0 |
| 7.24 to 7.69 | 0.5 |
| 7.69 to 8.14 | 0.5 |
| 8.14 to 8.60 | 0.7 |
| 8.60 to 9.05 | 0.9 |

| Mean free path up to (nm) | Share of the particle conductivity |
| --- | --- |
| 0.060 | 0.2% |
| 0.12 | 2.2% |
| 0.24 | 11.8% |
| 0.48 | 29.3% |
| 0.96 | 44.4% |
| 1.9 | 67.5% |
| 3.9 | 75.6% |
| 7.7 | 84.5% |
| 15 | 95.4% |
| 31 | 95.4% |

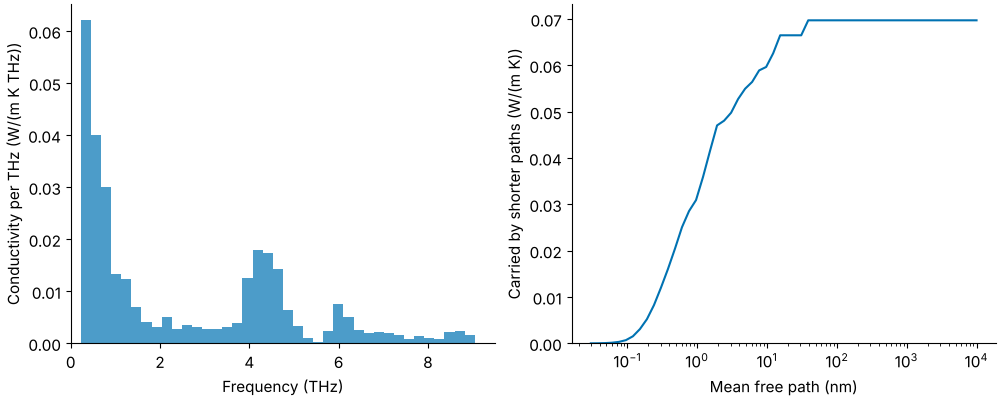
Which phonons of ordering F2-1 carry the particle part of the conductivity at 300 K, by frequency (left) and accumulated over mean free path (right). Half of it comes from under 1.3 THz, and half from paths shorter than 1.2 nm.

Walls a distance L apart add a rate of about v/L to each mode. This is the mean conductivity with them, taking the terms between branches as unchanged, beside that of an isotopically pure crystal.

| T (K) | Large crystal | L = 10 nm | L = 30 nm | L = 100 nm | L = 1,000 nm | No isotopes |
| --- | --- | --- | --- | --- | --- | --- |
| 100 | 0.337 | 0.269 | 0.297 | 0.318 | 0.335 | 0.342 |
| 300 | 0.264 | 0.251 | 0.258 | 0.262 | 0.264 | 0.265 |
| 600 | 0.229 | 0.225 | 0.228 | 0.229 | 0.229 | 0.230 |

#### Convergence

At 300 K, as means over directions in W/(m K):

| Run | Wave vectors | Range of the constants (Å) | As particles | Between branches | Total |
| --- | --- | --- | --- | --- | --- |
| Main | 126 | 6.89 | 0.070 | 0.194 | 0.264 |
| Coarser mesh | 25 | 6.89 | 0.061 | 0.196 | 0.257 |
| Coarser mesh and shorter range | 25 | 5.65 | 0.061 | 0.196 | 0.257 |

The bar below also uses the test against r²SCAN+rVV10 that was made for the thermal expansion, in which the potential's harmonic forces were 0.53 times DFT's, and its anharmonic ones 0.63 times.

The runs' differences give an error bar on the mean at 300 K. Where the finer mesh gives more, what a mesh misses is taken to go as its spacing. The particle part goes as the harmonic constants to the power 3.5, over the square of the cubic ones, and the coherence roughly as the root of the harmonic ones. Scaling each set to match DFT's forces gives the last two rows.

| Source | Arithmetic | Change (W/(m K)) |
| --- | --- | --- |
| Mesh, carried on to an endless one | (0.264 − 0.257)/(∛(126/25) − 1) | 0.010 |
| Range of the constants | 0.257 − 0.257 | 0.000 |
| The potential against DFT, in the particle part | 0.070 × (0.63²/0.53^3.5 − 1) | 0.186 |
| The potential against DFT, in the coherence | 0.194 × (1/√0.53 − 1) | 0.072 |

The root of the sum of their squares is 0.200 W/(m K).

A finite mesh misses the longest sound waves, and relaxation times treat collisions that keep the crystal momentum as if they resisted the flow. Both tend to make the value too low, and leaving out four-phonon scattering and defects makes it too high.

### Ordering F2-5

The structure (52 atoms in the primitive cell) is at rest in the potential, and its harmonic constants come from a supercell of 364 atoms.

#### How anharmonic it is

Six supercells were drawn at each temperature from the harmonic phonons' own distribution of displacements, with zero-point motion and without modes under 0.3 THz. The measure is the rms of the force that the harmonic constants miss, over the rms of the whole force. Perturbation theory is taken here to be rough where that passes 0.4.

| T (K) | All atoms | P | Ca | Sm | Po |
| --- | --- | --- | --- | --- | --- |
| 100 | 0.194 | 0.160 | 0.169 | 0.227 | 0.183 |
| 300 | 0.312 | 0.269 | 0.234 | 0.350 | 0.291 |
| 600 | 0.414 | 0.338 | 0.301 | 0.452 | 0.412 |

#### Third-order force constants

Each atom of the primitive cell was moved by ±0.03 Å along each axis, together with each atom within 6.81 Å of it, in a supercell of 156 atoms. That took 93,240 supercells. From the force F on a third atom, Φ = −[F(+,+) − F(+,−) − F(−,+) + F(−,−)]/(4h²), where h is the step. The constants were kept for the 73,696 ordered sets of three atoms, the first in the primitive cell, that all lie within that range of one another. They should not depend on the order of the three, and averaging over the orders changed them by 1.22%. They should also sum to zero over any one atom, since moving the whole crystal costs nothing. The cut-off breaks that rule slightly, and restoring it changed them by 3.82%.

#### Widths

A mode decays into two others, or merges with one, at a rate given by the golden rule, and its width is that rate over 2π. The sum runs over a mesh of 126 wave vectors, of which 64 are distinct, with tetrahedra for the conservation of energy. Natural isotopes add a width that doesn't depend on temperature. Widths here are full widths in THz, and a lifetime is τ = 1/(2π × width). These are the optical modes at Γ. The rule fails for a mode that is wider than its frequency, and overstates the isotopes' width in a flat branch. No separate long-range electric term is added to the phonons, so the splitting of longitudinal from transverse optical modes is missing at Γ and rough near it.

| Mode | THz | Width at 100 K | 300 K | 600 K | From isotopes | Lifetime at 300 K (ps) |
| --- | --- | --- | --- | --- | --- | --- |
| 4 | 0.54 | 0.0357 | 0.1102 | 0.2211 | 0.0000 | 1.44 |
| 5 | 0.66 | 0.0935 | 0.2911 | 0.5844 | 0.0000 | 0.547 |
| 6 | 0.68 | 0.0291 | 0.0903 | 0.1812 | 0.0000 | 1.76 |
| 7 | 0.72 | 0.0148 | 0.0484 | 0.0976 | 0.0000 | 3.29 |
| 8 | 0.83 | 0.0124 | 0.0413 | 0.0836 | 0.0000 | 3.85 |
| 9 | 0.88 | 0.0630 | 0.2003 | 0.4031 | 0.0000 | 0.794 |
| 10 | 0.97 | 0.0201 | 0.0636 | 0.1280 | 0.0000 | 2.50 |
| 11 | 0.99 | 0.1274 | 0.4047 | 0.8142 | 0.0000 | 0.393 |
| 12 | 1.07 | 0.0511 | 0.1630 | 0.3281 | 0.0001 | 0.976 |
| 13 | 1.09 | 0.0399 | 0.1286 | 0.2592 | 0.0001 | 1.24 |
| 14 | 1.12 | 0.0492 | 0.1575 | 0.3172 | 0.0001 | 1.01 |
| 15 | 1.15 | 0.0326 | 0.1039 | 0.2091 | 0.0001 | 1.53 |
| 16 | 1.25 | 0.0301 | 0.0971 | 0.1956 | 0.0001 | 1.64 |
| 17 | 1.27 | 0.0602 | 0.1903 | 0.3827 | 0.0001 | 0.836 |
| 18 | 1.30 | 0.0389 | 0.1238 | 0.2491 | 0.0001 | 1.28 |
| 19 | 1.33 | 0.0579 | 0.1847 | 0.3718 | 0.0001 | 0.861 |
| 20 | 1.42 | 0.1960 | 0.6066 | 1.2169 | 0.0003 | 0.262 |
| 21 | 1.44 | 0.0388 | 0.1223 | 0.2458 | 0.0000 | 1.30 |
| 22 | 1.48 | 0.0456 | 0.1425 | 0.2862 | 0.0000 | 1.12 |
| 23 | 1.50 | 0.0331 | 0.1056 | 0.2125 | 0.0003 | 1.50 |
| 24 | 1.51 | 0.0308 | 0.0979 | 0.1970 | 0.0001 | 1.62 |
| 25 | 1.55 | 0.0507 | 0.1589 | 0.3192 | 0.0001 | 1.00 |
| 26 | 1.58 | 0.0601 | 0.1885 | 0.3787 | 0.0001 | 0.844 |
| 27 | 1.61 | 0.0361 | 0.1167 | 0.2353 | 0.0002 | 1.36 |
| 28 | 1.62 | 0.0437 | 0.1378 | 0.2770 | 0.0002 | 1.15 |
| 29 | 1.66 | 0.0493 | 0.1561 | 0.3141 | 0.0004 | 1.02 |
| 30 | 1.68 | 0.0313 | 0.1005 | 0.2026 | 0.0004 | 1.58 |
| 31 | 1.72 | 0.0549 | 0.1739 | 0.3498 | 0.0004 | 0.914 |
| 32 | 1.73 | 0.0341 | 0.1090 | 0.2194 | 0.0003 | 1.46 |
| 33 | 1.76 | 0.0348 | 0.1093 | 0.2198 | 0.0002 | 1.45 |
| 34 | 1.78 | 0.0240 | 0.0771 | 0.1554 | 0.0003 | 2.06 |
| 35 | 1.85 | 0.0560 | 0.1744 | 0.3501 | 0.0003 | 0.911 |
| 36 | 1.89 | 0.0395 | 0.1259 | 0.2535 | 0.0002 | 1.26 |
| 37 | 1.91 | 0.0305 | 0.0969 | 0.1951 | 0.0002 | 1.64 |
| 38 | 1.93 | 0.0468 | 0.1459 | 0.2931 | 0.0003 | 1.09 |
| 39 | 1.94 | 0.0625 | 0.1948 | 0.3913 | 0.0002 | 0.816 |
| 40 | 1.97 | 0.0413 | 0.1287 | 0.2587 | 0.0003 | 1.23 |
| 41 | 2.02 | 0.0473 | 0.1492 | 0.3004 | 0.0005 | 1.06 |
| 42 | 2.05 | 0.0612 | 0.1873 | 0.3756 | 0.0005 | 0.847 |
| 43 | 2.07 | 0.0408 | 0.1297 | 0.2614 | 0.0004 | 1.22 |
| 44 | 2.10 | 0.0464 | 0.1438 | 0.2887 | 0.0002 | 1.11 |
| 45 | 2.17 | 0.0463 | 0.1421 | 0.2851 | 0.0004 | 1.12 |
| 46 | 2.17 | 0.0220 | 0.0718 | 0.1449 | 0.0009 | 2.19 |
| 47 | 2.27 | 0.0522 | 0.1620 | 0.3253 | 0.0006 | 0.979 |
| 48 | 2.29 | 0.0611 | 0.1869 | 0.3747 | 0.0008 | 0.848 |
| 49 | 2.29 | 0.0632 | 0.1936 | 0.3882 | 0.0005 | 0.820 |
| 50 | 2.34 | 0.0601 | 0.1811 | 0.3624 | 0.0002 | 0.878 |
| 51 | 2.36 | 0.0424 | 0.1303 | 0.2612 | 0.0006 | 1.22 |
| 52 | 2.37 | 0.0439 | 0.1341 | 0.2689 | 0.0007 | 1.18 |
| 53 | 2.41 | 0.1204 | 0.3591 | 0.7180 | 0.0008 | 0.442 |
| 54 | 2.43 | 0.0943 | 0.2821 | 0.5642 | 0.0022 | 0.560 |
| 55 | 2.48 | 0.0928 | 0.2775 | 0.5550 | 0.0011 | 0.571 |
| 56 | 2.51 | 0.0906 | 0.2709 | 0.5418 | 0.0021 | 0.583 |
| 57 | 2.54 | 0.0929 | 0.2763 | 0.5523 | 0.0022 | 0.571 |
| 58 | 2.55 | 0.0608 | 0.1828 | 0.3657 | 0.0012 | 0.865 |
| 59 | 2.60 | 0.0497 | 0.1491 | 0.2982 | 0.0008 | 1.06 |
| 60 | 2.64 | 0.0341 | 0.1047 | 0.2099 | 0.0008 | 1.51 |
| 61 | 2.68 | 0.1955 | 0.5770 | 1.1523 | 0.0017 | 0.275 |
| 62 | 2.70 | 0.0732 | 0.2187 | 0.4374 | 0.0021 | 0.721 |
| 63 | 2.74 | 0.0765 | 0.2278 | 0.4553 | 0.0009 | 0.696 |
| 64 | 2.76 | 0.0663 | 0.1985 | 0.3971 | 0.0019 | 0.794 |
| 65 | 2.76 | 0.0364 | 0.1102 | 0.2207 | 0.0024 | 1.41 |
| 66 | 2.79 | 0.0452 | 0.1370 | 0.2745 | 0.0020 | 1.14 |
| 67 | 2.81 | 0.0310 | 0.0938 | 0.1878 | 0.0016 | 1.67 |
| 68 | 2.82 | 0.0239 | 0.0733 | 0.1470 | 0.0014 | 2.13 |
| 69 | 2.84 | 0.0447 | 0.1347 | 0.2697 | 0.0024 | 1.16 |
| 70 | 2.87 | 0.0275 | 0.0839 | 0.1681 | 0.0030 | 1.83 |
| 71 | 2.89 | 0.0282 | 0.0859 | 0.1722 | 0.0035 | 1.78 |
| 72 | 2.92 | 0.0281 | 0.0857 | 0.1717 | 0.0032 | 1.79 |
| 73 | 2.93 | 0.0230 | 0.0703 | 0.1409 | 0.0038 | 2.15 |
| 74 | 2.95 | 0.0480 | 0.1438 | 0.2877 | 0.0046 | 1.07 |
| 75 | 2.98 | 0.0608 | 0.1813 | 0.3626 | 0.0047 | 0.855 |
| 76 | 3.03 | 0.0369 | 0.1100 | 0.2200 | 0.0004 | 1.44 |
| 77 | 3.06 | 0.0400 | 0.1185 | 0.2367 | 0.0022 | 1.32 |
| 78 | 3.10 | 0.0407 | 0.1220 | 0.2441 | 0.0011 | 1.29 |
| 79 | 3.13 | 0.0384 | 0.1151 | 0.2304 | 0.0027 | 1.35 |
| 80 | 3.17 | 0.0497 | 0.1477 | 0.2951 | 0.0034 | 1.05 |
| 81 | 3.21 | 0.0330 | 0.0980 | 0.1959 | 0.0070 | 1.52 |
| 82 | 3.24 | 0.0391 | 0.1154 | 0.2304 | 0.0058 | 1.31 |
| 83 | 3.24 | 0.0534 | 0.1584 | 0.3167 | 0.0032 | 0.984 |
| 84 | 3.26 | 0.0440 | 0.1308 | 0.2614 | 0.0027 | 1.19 |
| 85 | 3.27 | 0.0333 | 0.0993 | 0.1986 | 0.0045 | 1.53 |
| 86 | 3.30 | 0.0397 | 0.1176 | 0.2350 | 0.0117 | 1.23 |
| 87 | 3.31 | 0.0259 | 0.0771 | 0.1541 | 0.0025 | 2.00 |
| 88 | 3.33 | 0.0587 | 0.1735 | 0.3467 | 0.0028 | 0.903 |
| 89 | 3.37 | 0.0603 | 0.1779 | 0.3553 | 0.0026 | 0.882 |
| 90 | 3.40 | 0.0462 | 0.1365 | 0.2728 | 0.0061 | 1.12 |
| 91 | 3.48 | 0.0215 | 0.0636 | 0.1270 | 0.0016 | 2.44 |
| 92 | 3.49 | 0.0438 | 0.1303 | 0.2605 | 0.0119 | 1.12 |
| 93 | 3.51 | 0.0637 | 0.1873 | 0.3741 | 0.0020 | 0.841 |
| 94 | 3.56 | 0.0368 | 0.1092 | 0.2183 | 0.0197 | 1.23 |
| 95 | 3.58 | 0.0369 | 0.1102 | 0.2204 | 0.0062 | 1.37 |
| 96 | 3.60 | 0.0353 | 0.1047 | 0.2092 | 0.0037 | 1.47 |
| 97 | 3.63 | 0.0327 | 0.1018 | 0.2047 | 0.0047 | 1.49 |
| 98 | 3.64 | 0.0380 | 0.1125 | 0.2249 | 0.0113 | 1.29 |
| 99 | 3.67 | 0.0329 | 0.0971 | 0.1941 | 0.0064 | 1.54 |
| 100 | 3.69 | 0.0317 | 0.0982 | 0.1973 | 0.0131 | 1.43 |
| 101 | 3.71 | 0.0380 | 0.1178 | 0.2367 | 0.0058 | 1.29 |
| 102 | 3.76 | 0.0564 | 0.1790 | 0.3606 | 0.0029 | 0.875 |
| 103 | 3.86 | 0.0474 | 0.1364 | 0.2716 | 0.0076 | 1.11 |
| 104 | 3.91 | 0.0620 | 0.1796 | 0.3581 | 0.0147 | 0.819 |
| 105 | 3.99 | 0.0507 | 0.1490 | 0.2976 | 0.0000 | 1.07 |
| 106 | 4.01 | 0.0565 | 0.1624 | 0.3236 | 0.0047 | 0.952 |
| 107 | 4.06 | 0.0603 | 0.1745 | 0.3480 | 0.0045 | 0.889 |
| 108 | 4.07 | 0.0564 | 0.1626 | 0.3240 | 0.0015 | 0.970 |
| 109 | 4.07 | 0.0518 | 0.1510 | 0.3014 | 0.0132 | 0.969 |
| 110 | 4.14 | 0.0507 | 0.1457 | 0.2902 | 0.0072 | 1.04 |
| 111 | 4.16 | 0.0534 | 0.1567 | 0.3128 | 0.0020 | 1.00 |
| 112 | 4.18 | 0.0470 | 0.1414 | 0.2831 | 0.0013 | 1.12 |
| 113 | 4.22 | 0.0431 | 0.1323 | 0.2654 | 0.0055 | 1.16 |
| 114 | 4.32 | 0.0858 | 0.2458 | 0.4895 | 0.0032 | 0.639 |
| 115 | 4.62 | 0.0604 | 0.1771 | 0.3538 | 0.0008 | 0.894 |
| 116 | 4.77 | 0.0604 | 0.1834 | 0.3677 | 0.0281 | 0.752 |
| 117 | 4.84 | 0.0446 | 0.1359 | 0.2726 | 0.0078 | 1.11 |
| 118 | 4.97 | 0.0910 | 0.2599 | 0.5176 | 0.0032 | 0.605 |
| 119 | 5.00 | 0.0652 | 0.1912 | 0.3818 | 0.0607 | 0.632 |
| 120 | 5.04 | 0.0675 | 0.1987 | 0.3970 | 0.0021 | 0.793 |
| 121 | 5.10 | 0.0588 | 0.1749 | 0.3497 | 0.0030 | 0.895 |
| 122 | 5.42 | 0.0586 | 0.1702 | 0.3395 | 0.0049 | 0.909 |
| 123 | 5.54 | 0.1113 | 0.3387 | 0.6791 | 0.0002 | 0.470 |
| 124 | 5.68 | 0.0686 | 0.2002 | 0.3996 | 0.0002 | 0.794 |
| 125 | 5.73 | 0.0975 | 0.3024 | 0.6074 | 0.0000 | 0.526 |
| 126 | 5.86 | 0.0832 | 0.2651 | 0.5340 | 0.0000 | 0.600 |
| 127 | 5.99 | 0.0429 | 0.1318 | 0.2647 | 0.0001 | 1.21 |
| 128 | 6.08 | 0.0463 | 0.1434 | 0.2881 | 0.0002 | 1.11 |
| 129 | 6.22 | 0.0382 | 0.1152 | 0.2308 | 0.0002 | 1.38 |
| 130 | 6.31 | 0.0679 | 0.2083 | 0.4181 | 0.0001 | 0.764 |
| 131 | 6.38 | 0.0532 | 0.1593 | 0.3188 | 0.0011 | 0.993 |
| 132 | 6.47 | 0.0478 | 0.1390 | 0.2773 | 0.0022 | 1.13 |
| 133 | 6.53 | 0.0544 | 0.1590 | 0.3175 | 0.0008 | 0.996 |
| 134 | 6.69 | 0.0839 | 0.2390 | 0.4756 | 0.0002 | 0.666 |
| 135 | 6.78 | 0.0921 | 0.2642 | 0.5261 | 0.0001 | 0.602 |
| 136 | 6.88 | 0.0588 | 0.1676 | 0.3337 | 0.0001 | 0.949 |
| 137 | 7.00 | 0.0709 | 0.2319 | 0.4691 | 0.0001 | 0.686 |
| 138 | 7.03 | 0.0709 | 0.2362 | 0.4785 | 0.0001 | 0.674 |
| 139 | 7.06 | 0.0465 | 0.1454 | 0.2927 | 0.0006 | 1.09 |
| 140 | 7.14 | 0.0806 | 0.2219 | 0.4399 | 0.0003 | 0.716 |
| 141 | 7.15 | 0.0629 | 0.1904 | 0.3820 | 0.0005 | 0.833 |
| 142 | 7.19 | 0.0956 | 0.2807 | 0.5609 | 0.0003 | 0.566 |
| 143 | 7.30 | 0.0648 | 0.1770 | 0.3506 | 0.0000 | 0.899 |
| 144 | 7.34 | 0.0944 | 0.2534 | 0.5007 | 0.0000 | 0.628 |
| 145 | 7.51 | 0.0885 | 0.2329 | 0.4592 | 0.0001 | 0.683 |
| 146 | 7.61 | 0.1211 | 0.3200 | 0.6311 | 0.0001 | 0.497 |
| 147 | 7.64 | 0.1109 | 0.2938 | 0.5796 | 0.0001 | 0.542 |
| 148 | 7.76 | 0.0368 | 0.1154 | 0.2321 | 0.0000 | 1.38 |
| 149 | 7.91 | 0.0309 | 0.0923 | 0.1848 | 0.0000 | 1.72 |
| 150 | 8.10 | 0.0384 | 0.1071 | 0.2126 | 0.0000 | 1.49 |
| 151 | 8.30 | 0.0783 | 0.2090 | 0.4126 | 0.0000 | 0.761 |
| 152 | 8.32 | 0.0766 | 0.2039 | 0.4024 | 0.0000 | 0.780 |
| 153 | 8.40 | 0.2086 | 0.5315 | 1.0433 | 0.0000 | 0.299 |
| 154 | 8.96 | 0.0772 | 0.2024 | 0.3984 | 0.0000 | 0.786 |
| 155 | 9.14 | 0.0761 | 0.1917 | 0.3756 | 0.0000 | 0.830 |
| 156 | 9.22 | 0.1808 | 0.4533 | 0.8876 | 0.0000 | 0.351 |

Over the whole mesh at 300 K, with the branches numbered by frequency and the means weighted by heat capacity:

| Branch | Mean THz | Heat capacity (kJ/(m³ K)) | Mean speed (km/s) | Mean width (THz) | Particle conductivity (mW/(m K)) |
| --- | --- | --- | --- | --- | --- |
| 1 | 0.61 | 9.3 | 0.639 | 0.0820 | 8.4 |
| 2 | 0.69 | 9.3 | 0.681 | 0.0951 | 9.0 |
| 3 | 0.75 | 9.3 | 0.545 | 0.0994 | 3.7 |
| 4 | 0.79 | 9.4 | 0.559 | 0.0895 | 3.0 |
| 5 | 0.85 | 9.3 | 0.564 | 0.0914 | 2.8 |
| 6 | 0.90 | 9.3 | 0.564 | 0.0844 | 2.6 |
| 7 | 0.94 | 9.3 | 0.546 | 0.0931 | 2.1 |
| 8 | 0.99 | 9.3 | 0.596 | 0.0991 | 4.4 |
| 9 | 1.05 | 9.3 | 0.447 | 0.1537 | 1.9 |
| 10 | 1.10 | 9.3 | 0.349 | 0.2017 | 0.5 |
| 11 | 1.14 | 9.3 | 0.326 | 0.1618 | 0.6 |
| 12 | 1.18 | 9.3 | 0.309 | 0.1675 | 0.4 |
| 13 | 1.21 | 9.3 | 0.287 | 0.1558 | 0.4 |
| 14 | 1.24 | 9.3 | 0.259 | 0.1636 | 0.3 |
| 15 | 1.28 | 9.3 | 0.229 | 0.1712 | 0.2 |
| 16 | 1.31 | 9.3 | 0.191 | 0.1404 | 0.2 |
| 17 | 1.35 | 9.3 | 0.200 | 0.1558 | 0.2 |
| 18 | 1.38 | 9.3 | 0.205 | 0.1571 | 0.2 |
| 19 | 1.41 | 9.3 | 0.206 | 0.1754 | 0.2 |
| 20 | 1.44 | 9.3 | 0.183 | 0.2319 | 0.1 |
| 21 | 1.48 | 9.3 | 0.179 | 0.1467 | 0.2 |
| 22 | 1.51 | 9.3 | 0.149 | 0.1494 | 0.1 |
| 23 | 1.53 | 9.3 | 0.155 | 0.1451 | 0.1 |
| 24 | 1.56 | 9.3 | 0.174 | 0.1411 | 0.1 |
| 25 | 1.58 | 9.3 | 0.151 | 0.1451 | 0.1 |
| 26 | 1.60 | 9.3 | 0.144 | 0.1269 | 0.1 |
| 27 | 1.64 | 9.3 | 0.167 | 0.1138 | 0.2 |
| 28 | 1.66 | 9.3 | 0.145 | 0.1041 | 0.1 |
| 29 | 1.69 | 9.3 | 0.169 | 0.1121 | 0.2 |
| 30 | 1.72 | 9.3 | 0.181 | 0.1107 | 0.2 |
| 31 | 1.74 | 9.3 | 0.173 | 0.1106 | 0.2 |
| 32 | 1.77 | 9.3 | 0.194 | 0.1142 | 0.2 |
| 33 | 1.80 | 9.3 | 0.160 | 0.1035 | 0.2 |
| 34 | 1.82 | 9.3 | 0.167 | 0.1049 | 0.2 |
| 35 | 1.85 | 9.3 | 0.171 | 0.1111 | 0.2 |
| 36 | 1.88 | 9.3 | 0.148 | 0.1235 | 0.1 |
| 37 | 1.91 | 9.3 | 0.161 | 0.1526 | 0.1 |
| 38 | 1.95 | 9.3 | 0.181 | 0.1734 | 0.1 |
| 39 | 1.99 | 9.3 | 0.178 | 0.1561 | 0.1 |
| 40 | 2.02 | 9.3 | 0.173 | 0.1412 | 0.1 |
| 41 | 2.05 | 9.3 | 0.169 | 0.1421 | 0.1 |
| 42 | 2.09 | 9.3 | 0.170 | 0.1256 | 0.1 |
| 43 | 2.12 | 9.3 | 0.168 | 0.1146 | 0.1 |
| 44 | 2.15 | 9.3 | 0.183 | 0.1178 | 0.2 |
| 45 | 2.19 | 9.3 | 0.182 | 0.1161 | 0.2 |
| 46 | 2.22 | 9.3 | 0.178 | 0.1257 | 0.2 |
| 47 | 2.25 | 9.3 | 0.190 | 0.1257 | 0.2 |
| 48 | 2.29 | 9.3 | 0.155 | 0.1348 | 0.1 |
| 49 | 2.31 | 9.3 | 0.152 | 0.1603 | 0.1 |
| 50 | 2.35 | 9.3 | 0.196 | 0.1946 | 0.2 |
| 51 | 2.37 | 9.3 | 0.145 | 0.1950 | 0.1 |
| 52 | 2.40 | 9.2 | 0.150 | 0.2352 | 0.1 |
| 53 | 2.43 | 9.2 | 0.140 | 0.2813 | 0.1 |
| 54 | 2.45 | 9.2 | 0.174 | 0.2515 | 0.1 |
| 55 | 2.48 | 9.2 | 0.160 | 0.2488 | 0.1 |
| 56 | 2.51 | 9.2 | 0.162 | 0.2612 | 0.1 |
| 57 | 2.53 | 9.2 | 0.149 | 0.2922 | 0.1 |
| 58 | 2.56 | 9.2 | 0.157 | 0.2763 | 0.1 |
| 59 | 2.58 | 9.2 | 0.158 | 0.2920 | 0.1 |
| 60 | 2.61 | 9.2 | 0.191 | 0.2181 | 0.1 |
| 61 | 2.65 | 9.2 | 0.185 | 0.2024 | 0.1 |
| 62 | 2.68 | 9.2 | 0.152 | 0.1981 | 0.1 |
| 63 | 2.70 | 9.2 | 0.129 | 0.1669 | 0.1 |
| 64 | 2.73 | 9.2 | 0.128 | 0.1517 | 0.1 |
| 65 | 2.76 | 9.2 | 0.171 | 0.1398 | 0.1 |
| 66 | 2.79 | 9.2 | 0.146 | 0.1237 | 0.1 |
| 67 | 2.81 | 9.2 | 0.126 | 0.1125 | 0.1 |
| 68 | 2.84 | 9.2 | 0.142 | 0.1099 | 0.1 |
| 69 | 2.86 | 9.2 | 0.138 | 0.1119 | 0.1 |
| 70 | 2.89 | 9.2 | 0.128 | 0.1136 | 0.1 |
| 71 | 2.91 | 9.2 | 0.124 | 0.1258 | 0.1 |
| 72 | 2.93 | 9.2 | 0.110 | 0.1299 | 0.1 |
| 73 | 2.95 | 9.2 | 0.135 | 0.1305 | 0.1 |
| 74 | 2.97 | 9.2 | 0.115 | 0.1304 | 0.1 |
| 75 | 3.01 | 9.2 | 0.139 | 0.1430 | 0.1 |
| 76 | 3.05 | 9.2 | 0.153 | 0.1486 | 0.1 |
| 77 | 3.08 | 9.2 | 0.120 | 0.1350 | 0.1 |
| 78 | 3.12 | 9.2 | 0.119 | 0.1200 | 0.1 |
| 79 | 3.15 | 9.2 | 0.137 | 0.1180 | 0.1 |
| 80 | 3.17 | 9.2 | 0.133 | 0.1196 | 0.1 |
| 81 | 3.20 | 9.2 | 0.090 | 0.1207 | 0.0 |
| 82 | 3.24 | 9.2 | 0.094 | 0.1142 | 0.0 |
| 83 | 3.26 | 9.2 | 0.096 | 0.1172 | 0.0 |
| 84 | 3.29 | 9.2 | 0.088 | 0.1248 | 0.0 |
| 85 | 3.31 | 9.1 | 0.091 | 0.1324 | 0.0 |
| 86 | 3.33 | 9.1 | 0.091 | 0.1271 | 0.0 |
| 87 | 3.35 | 9.1 | 0.098 | 0.1267 | 0.1 |
| 88 | 3.36 | 9.1 | 0.114 | 0.1246 | 0.1 |
| 89 | 3.39 | 9.1 | 0.105 | 0.1271 | 0.1 |
| 90 | 3.44 | 9.1 | 0.174 | 0.1272 | 0.1 |
| 91 | 3.48 | 9.1 | 0.141 | 0.1400 | 0.1 |
| 92 | 3.51 | 9.1 | 0.137 | 0.1416 | 0.1 |
| 93 | 3.56 | 9.1 | 0.133 | 0.1188 | 0.1 |
| 94 | 3.58 | 9.1 | 0.072 | 0.1327 | 0.0 |
| 95 | 3.61 | 9.1 | 0.112 | 0.1232 | 0.1 |
| 96 | 3.63 | 9.1 | 0.119 | 0.1143 | 0.1 |
| 97 | 3.65 | 9.1 | 0.110 | 0.1145 | 0.1 |
| 98 | 3.68 | 9.1 | 0.101 | 0.1096 | 0.1 |
| 99 | 3.70 | 9.1 | 0.063 | 0.1136 | 0.0 |
| 100 | 3.72 | 9.1 | 0.081 | 0.1230 | 0.0 |
| 101 | 3.79 | 9.1 | 0.212 | 0.1425 | 0.2 |
| 102 | 3.82 | 9.1 | 0.203 | 0.1620 | 0.1 |
| 103 | 3.87 | 9.1 | 0.192 | 0.1546 | 0.2 |
| 104 | 3.91 | 9.1 | 0.187 | 0.1529 | 0.2 |
| 105 | 3.95 | 9.1 | 0.251 | 0.1544 | 0.3 |
| 106 | 4.02 | 9.0 | 0.276 | 0.1534 | 0.3 |
| 107 | 4.05 | 9.0 | 0.263 | 0.1525 | 0.3 |
| 108 | 4.08 | 9.0 | 0.330 | 0.1595 | 0.4 |
| 109 | 4.12 | 9.0 | 0.232 | 0.1732 | 0.2 |
| 110 | 4.16 | 9.0 | 0.327 | 0.1838 | 0.4 |
| 111 | 4.21 | 9.0 | 0.262 | 0.1728 | 0.3 |
| 112 | 4.24 | 9.0 | 0.281 | 0.1690 | 0.3 |
| 113 | 4.28 | 9.0 | 0.368 | 0.1728 | 0.5 |
| 114 | 4.34 | 9.0 | 0.340 | 0.1546 | 0.5 |
| 115 | 4.53 | 9.0 | 0.344 | 0.1750 | 0.4 |
| 116 | 4.63 | 8.9 | 0.577 | 0.1770 | 1.1 |
| 117 | 4.68 | 8.9 | 0.483 | 0.1788 | 0.8 |
| 118 | 4.78 | 8.9 | 0.362 | 0.1661 | 0.5 |
| 119 | 4.88 | 8.9 | 0.250 | 0.1724 | 0.3 |
| 120 | 4.98 | 8.9 | 0.134 | 0.2077 | 0.1 |
| 121 | 5.08 | 8.9 | 0.180 | 0.2237 | 0.1 |
| 122 | 5.35 | 8.8 | 0.176 | 0.1917 | 0.1 |
| 123 | 5.48 | 8.8 | 0.392 | 0.2428 | 0.4 |
| 124 | 5.65 | 8.8 | 0.315 | 0.2861 | 0.2 |
| 125 | 5.89 | 8.7 | 0.405 | 0.2447 | 0.4 |
| 126 | 6.00 | 8.7 | 0.420 | 0.1833 | 0.5 |
| 127 | 6.13 | 8.6 | 0.386 | 0.1549 | 0.6 |
| 128 | 6.21 | 8.6 | 0.292 | 0.1626 | 0.4 |
| 129 | 6.28 | 8.6 | 0.229 | 0.1613 | 0.2 |
| 130 | 6.36 | 8.6 | 0.246 | 0.1774 | 0.3 |
| 131 | 6.44 | 8.6 | 0.326 | 0.1508 | 0.5 |
| 132 | 6.53 | 8.6 | 0.231 | 0.1564 | 0.2 |
| 133 | 6.61 | 8.5 | 0.253 | 0.1871 | 0.2 |
| 134 | 6.69 | 8.5 | 0.210 | 0.1871 | 0.1 |
| 135 | 6.74 | 8.5 | 0.222 | 0.1826 | 0.2 |
| 136 | 6.81 | 8.5 | 0.235 | 0.1765 | 0.2 |
| 137 | 6.91 | 8.5 | 0.253 | 0.2037 | 0.2 |
| 138 | 6.95 | 8.5 | 0.170 | 0.2123 | 0.1 |
| 139 | 6.98 | 8.4 | 0.176 | 0.1951 | 0.1 |
| 140 | 7.02 | 8.4 | 0.210 | 0.1960 | 0.1 |
| 141 | 7.05 | 8.4 | 0.211 | 0.1837 | 0.1 |
| 142 | 7.08 | 8.4 | 0.247 | 0.2008 | 0.2 |
| 143 | 7.14 | 8.4 | 0.244 | 0.2269 | 0.2 |
| 144 | 7.19 | 8.4 | 0.301 | 0.2130 | 0.2 |
| 145 | 7.41 | 8.3 | 0.544 | 0.2043 | 0.8 |
| 146 | 7.61 | 8.3 | 0.482 | 0.2719 | 0.5 |
| 147 | 7.80 | 8.2 | 0.251 | 0.1981 | 0.2 |
| 148 | 7.87 | 8.2 | 0.335 | 0.2979 | 0.2 |
| 149 | 7.96 | 8.2 | 0.139 | 0.1058 | 0.1 |
| 150 | 8.12 | 8.2 | 0.053 | 0.1104 | 0.0 |
| 151 | 8.23 | 8.1 | 0.251 | 0.3292 | 0.1 |
| 152 | 8.28 | 8.1 | 0.188 | 0.3100 | 0.1 |
| 153 | 8.53 | 8.0 | 0.473 | 0.2479 | 0.5 |
| 154 | 8.86 | 7.9 | 0.259 | 0.1696 | 0.2 |
| 155 | 8.97 | 7.9 | 0.388 | 0.1577 | 0.5 |
| 156 | 9.12 | 7.9 | 0.180 | 0.3348 | 0.0 |

The heat capacity comes to 1.41 MJ/(m³ K), and the last column to 0.0657 W/(m K). The mean mode moves at 0.22 km/s and has a width of 0.16 THz, against a mean spacing between branches of 9.21/156 = 0.059 THz. Weighted by the particle conductivity, the median speed is 0.78 km/s, the median lifetime 1.8 ps and the median mean free path 1.2 nm.

#### The conductivity

Conductivities are in W/(m K). x, y and z are the Cartesian axes in which the conventional cell's unit vectors are a = (−0.496, −0.868, −0.001), b = (−1.000, −0.002, −0.001), c = (−0.174, −0.001, −0.985).

| T (K) | xx | yy | zz | yz | xz | xy | Mean as particles | Mean between branches | Mean in total | Width ÷ frequency, capped at 100%, mean by heat capacity |
| --- | --- | --- | --- | --- | --- | --- | --- | --- | --- | --- |
| 50 | 0.469 | 0.468 | 0.291 | 0.006 | 0.001 | 0.032 | 0.335 | 0.074 | 0.409 | 1.1% |
| 100 | 0.356 | 0.355 | 0.215 | 0.003 | 0.000 | 0.006 | 0.178 | 0.130 | 0.309 | 2.1% |
| 150 | 0.320 | 0.318 | 0.200 | 0.002 | 0.001 | 0.001 | 0.125 | 0.154 | 0.279 | 3.0% |
| 200 | 0.298 | 0.296 | 0.195 | 0.001 | 0.001 | −0.001 | 0.096 | 0.167 | 0.263 | 4.0% |
| 300 | 0.271 | 0.269 | 0.193 | 0.001 | 0.001 | −0.002 | 0.066 | 0.179 | 0.244 | 5.9% |
| 400 | 0.254 | 0.253 | 0.193 | 0.001 | 0.001 | −0.002 | 0.050 | 0.184 | 0.234 | 7.8% |
| 500 | 0.243 | 0.242 | 0.194 | 0.000 | 0.001 | −0.002 | 0.040 | 0.186 | 0.226 | 9.8% |
| 600 | 0.234 | 0.233 | 0.193 | 0.000 | 0.001 | −0.002 | 0.033 | 0.187 | 0.220 | 11.7% |
| 750 | 0.224 | 0.223 | 0.193 | 0.000 | 0.001 | −0.001 | 0.027 | 0.186 | 0.213 | 14.6% |
| 900 | 0.216 | 0.215 | 0.191 | 0.000 | 0.001 | −0.001 | 0.022 | 0.185 | 0.207 | 17.5% |

At 300 K the principal values are 0.193, 0.268 and 0.272, and the terms between branches give 73% of the mean. From 300 to 600 K the mean goes as T to the power −0.15, where particles with a classical heat capacity would give −1. The value at 50 K hangs on few modes, and is the least sure.

With the heat capacity C, the mean conductivity gives the diffusivity κ/C, which sets how fast a change of temperature spreads, and the effusivity √(κC), which sets how much heat a surface takes up.

| T (K) | κ (W/(m K)) | C (MJ/(m³ K)) | Diffusivity (mm²/s) | Effusivity (W √s/(m² K)) |
| --- | --- | --- | --- | --- |
| 100 | 0.309 | 1.11 | 0.277 | 590 |
| 300 | 0.244 | 1.41 | 0.174 | 590 |
| 600 | 0.220 | 1.45 | 0.152 | 560 |

#### Which phonons carry it

| Frequency (THz) | Particle conductivity at 300 K (mW/(m K)) |
| --- | --- |
| 0.00 to 0.46 | 12.7 |
| 0.46 to 0.92 | 20.9 |
| 0.92 to 1.38 | 7.2 |
| 1.38 to 1.84 | 2.5 |
| 1.84 to 2.30 | 1.9 |
| 2.30 to 2.77 | 1.4 |
| 2.77 to 3.23 | 1.4 |
| 3.23 to 3.69 | 1.1 |
| 3.69 to 4.15 | 2.3 |
| 4.15 to 4.61 | 3.1 |
| 4.61 to 5.07 | 2.1 |
| 5.07 to 5.53 | 0.4 |
| 5.53 to 5.99 | 0.9 |
| 5.99 to 6.45 | 2.2 |
| 6.45 to 6.91 | 1.3 |
| 6.91 to 7.37 | 1.6 |
| 7.37 to 7.83 | 1.0 |
| 7.83 to 8.30 | 0.4 |
| 8.30 to 8.76 | 0.5 |
| 8.76 to 9.22 | 0.7 |

| Mean free path up to (nm) | Share of the particle conductivity |
| --- | --- |
| 0.12 | 1.4% |
| 0.24 | 9.3% |
| 0.48 | 27.7% |
| 0.96 | 46.0% |
| 1.9 | 57.8% |
| 3.9 | 71.0% |
| 7.7 | 80.6% |
| 15 | 97.5% |

Walls a distance L apart add a rate of about v/L to each mode. This is the mean conductivity with them, taking the terms between branches as unchanged, beside that of an isotopically pure crystal.

| T (K) | Large crystal | L = 10 nm | L = 30 nm | L = 100 nm | L = 1,000 nm | No isotopes |
| --- | --- | --- | --- | --- | --- | --- |
| 100 | 0.309 | 0.237 | 0.268 | 0.291 | 0.306 | 0.311 |
| 300 | 0.244 | 0.231 | 0.238 | 0.242 | 0.244 | 0.245 |
| 600 | 0.220 | 0.216 | 0.219 | 0.220 | 0.220 | 0.220 |

#### Convergence

At 300 K, as means over directions in W/(m K):

| Run | Wave vectors | Range of the constants (Å) | As particles | Between branches | Total |
| --- | --- | --- | --- | --- | --- |
| Main | 126 | 6.81 | 0.066 | 0.179 | 0.244 |
| Coarser mesh | 25 | 6.81 | 0.058 | 0.179 | 0.238 |
| Coarser mesh and shorter range | 25 | 5.59 | 0.060 | 0.179 | 0.239 |

The bar below also uses the test against r²SCAN+rVV10 that was made for the thermal expansion, in which the potential's harmonic forces were 0.58 times DFT's, and its anharmonic ones 0.65 times.

The runs' differences give an error bar on the mean at 300 K. Where the finer mesh gives more, what a mesh misses is taken to go as its spacing. The particle part goes as the harmonic constants to the power 3.5, over the square of the cubic ones, and the coherence roughly as the root of the harmonic ones. Scaling each set to match DFT's forces gives the last two rows.

| Source | Arithmetic | Change (W/(m K)) |
| --- | --- | --- |
| Mesh, carried on to an endless one | (0.244 − 0.238)/(∛(126/25) − 1) | 0.008 |
| Range of the constants | 0.239 − 0.238 | 0.001 |
| The potential against DFT, in the particle part | 0.066 × (0.65²/0.58^3.5 − 1) | 0.122 |
| The potential against DFT, in the coherence | 0.179 × (1/√0.58 − 1) | 0.056 |

The root of the sum of their squares is 0.134 W/(m K).

A finite mesh misses the longest sound waves, and relaxation times treat collisions that keep the crystal momentum as if they resisted the flow. Both tend to make the value too low, and leaving out four-phonon scattering and defects makes it too high.

### The polymorph's values

| T (K) | Mean over directions (W/(m K)) | Share from coherence between branches | Spread among orderings |
| --- | --- | --- | --- |
| 100 | 0.335 | 46% | 0.0080 |
| 200 | 0.287 | 65% | 0.0072 |
| 300 | 0.262 | 74% | 0.0055 |
| 600 | 0.229 | 85% | 0.0026 |
| 900 | 0.211 | 89% | 0.0010 |

At 300 K the mean is 0.26 ± 0.19 W/(m K). That bar is the mean's alone, and covers the mesh and the range of the third-order constants, and the potential's difference from DFT. It doesn't cover the harmonic supercell's size, four-phonon scattering, the shift of frequencies with temperature or defects, which may matter more.

At 300 K ordering F2-1 conducts 0.289, 0.289 and 0.213 W/(m K) along its conventional axes a, b and c. Half of its particle part comes from mean free paths under 1.2 nm, and grains of 30 nm would bring the average over the orderings down to 0.256 W/(m K).

The error bar is the weighted mean of the orderings' own, which are 0.200 for ordering F2-1 and 0.134 for ordering F2-5. The cell of ordering F2-1 nearly repeats one of 26 atoms. In such a cell this method tends to give too low a conductivity and too high a share from coherence, which the bar doesn't cover. This is the lattice's part alone. If it is a metal, as in the DFT that relaxed it, the electrons carry heat too and scatter the phonons, and both are left out. For these phonons DFT's structure of ordering F2-1 was relaxed afresh in PET-MAD, which changed it by −8.2% in volume and up to 0.68 Å in an atom's place. The phonons are those of the result, which can differ from the search's structure too. For these phonons DFT's structure of ordering F2-5 was relaxed afresh in PET-MAD, which changed it by −8.6% in volume and up to 0.70 Å in an atom's place. The phonons are those of the result, which can differ from the search's structure too. In ordering F2-1 44% of the rms force at 600 K isn't harmonic, so its values at that temperature and above are rough. In ordering F2-5 41% of the rms force at 600 K isn't harmonic, so its values at that temperature and above are rough. No separate long-range electric term is added to the phonons, so the splitting of longitudinal from transverse optical modes is missing at Γ and rough near it. The values are for a perfect crystal, and assume that the phase survives at each temperature.



## Powder patterns and thermal motion of polymorph F2

DFT here is VASP in r²SCAN+rVV10.

The potential here is PET-MAD (pet-mad-s v1.6.0), an open one that learned r²SCAN and covers these elements. It has no spin–orbit coupling, and no bar covers that. Po is given a mass of 208.98, and the heat and damage of radioactive decay are left out.

A powder pattern is how a laboratory would recognise the phase. The lines' places follow from the cell by Bragg's law, λ = 2d sin θ, and their strengths from the structure factor F = Σ f·exp(−2π² g·U·g)·exp(2πi g·r), summed over the atoms. Here g is the reciprocal vector of length 1/d, r an atom's place, U its tensor of mean square displacements, and f its scattering strength. For X-rays f starts at the atomic number and falls with sin θ/λ, and for neutrons it's a fixed length, which doesn't grow with the atomic number. Both come from standard tables for neutral, natural atoms. The wavelength is set to λ = 1.5406 Å (copper Kα₁) throughout.

Polymorph F2 is an ensemble of orderings. Patterns were simulated for ordering F2-1 (P1, 52 atoms) and ordering F2-5 (P1, 52 atoms), which stand for 91% and 9% of its weight at 300 K, each for itself and for any uncalculated orderings that are assigned to it. The drawn pattern is their sum with those weights. Each is a periodic ordering, so disorder within a crystal isn't included.

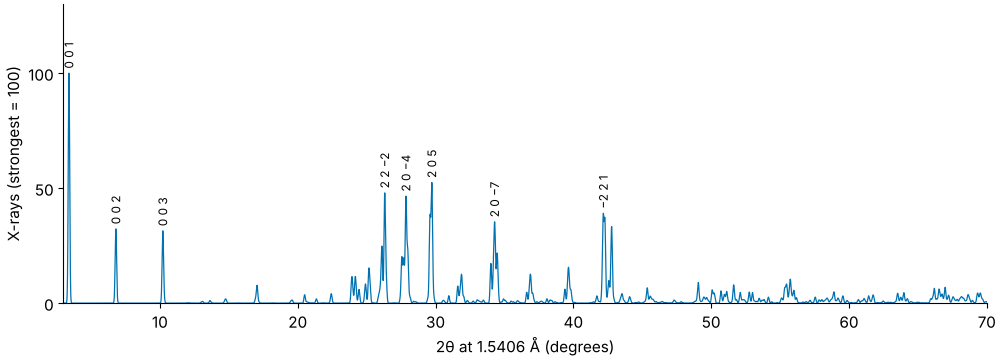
The calculated powder pattern of ordering F2-1 and ordering F2-5, added by their weights as separate crystallites, for X-rays. Lines are given a full width of 0.12°, and some strong peaks are labelled, in the conventional cell of ordering F2-1, by the reflection that adds the most at their top.

### Ordering F2-1

DFT's static cell, in P1, has a = 8.489, b = 8.495 and c = 25.884 Å, with α = 81.0°, β = 85.7° and γ = 60.6°. The thermal strain comes from PET-MAD's phonons in twelve strained cells. To first order it is the elastic compliance times Σ E·γ/V, where E is a mode's energy with its zero-point part, γ its Grüneisen tensor and V the volume. At 300 K that gives −0.49%, 0.57% and 1.58% along a, b and c. The cell then has a = 8.447, b = 8.544 and c = 26.294 Å, with α = 81.0°, β = 85.6° and γ = 60.5°, which is 1.6% larger in volume. The fractional coordinates are left as DFT's.

#### Thermal motion

An atom of mass m has U = Σ E·e·e*/(m·ω²), averaged over the mesh's wave vectors and summed over the branches, where E is a mode's energy with its zero-point part and e the atom's part of its eigenvector. These come from PET-MAD's harmonic phonons, on a mesh of 10×10×4. A finite mesh misses a little of the longest waves' motion. At 300 K the distinct sites have the following, in Å², with B = 8π²U for the mean.

| Element and Wyckoff letter | x | y | z | Least U | Middle | Greatest | Mean U | B |
| --- | --- | --- | --- | --- | --- | --- | --- | --- |
| P a | 0.1218 | 0.5959 | 0.0495 | 0.0101 | 0.0105 | 0.0121 | 0.0109 | 0.86 |
| P a | 0.9530 | 0.4952 | 0.9142 | 0.0094 | 0.0096 | 0.0105 | 0.0098 | 0.78 |
| P a | 0.1174 | 0.3022 | 0.6300 | 0.0090 | 0.0096 | 0.0106 | 0.0097 | 0.77 |
| P a | 0.6203 | 0.5954 | 0.0504 | 0.0095 | 0.0108 | 0.0115 | 0.0106 | 0.84 |
| P a | 0.4527 | 0.4955 | 0.9138 | 0.0094 | 0.0096 | 0.0113 | 0.0101 | 0.80 |
| P a | 0.1177 | 0.8030 | 0.6302 | 0.0093 | 0.0095 | 0.0102 | 0.0097 | 0.76 |
| P a | 0.6207 | 0.0970 | 0.0494 | 0.0098 | 0.0105 | 0.0129 | 0.0111 | 0.87 |
| P a | 0.4530 | 0.9953 | 0.9142 | 0.0095 | 0.0098 | 0.0112 | 0.0101 | 0.80 |
| P a | 0.6169 | 0.8023 | 0.6301 | 0.0090 | 0.0094 | 0.0106 | 0.0097 | 0.77 |
| P a | 0.1205 | 0.0966 | 0.0502 | 0.0102 | 0.0105 | 0.0112 | 0.0106 | 0.84 |
| P a | 0.9528 | 0.9953 | 0.9139 | 0.0095 | 0.0098 | 0.0115 | 0.0103 | 0.81 |
| P a | 0.6179 | 0.3037 | 0.6303 | 0.0093 | 0.0094 | 0.0103 | 0.0096 | 0.76 |
| Ca a | 0.2864 | 0.2941 | 0.9853 | 0.0102 | 0.0118 | 0.0119 | 0.0113 | 0.89 |
| Ca a | 0.7873 | 0.2951 | 0.9855 | 0.0105 | 0.0120 | 0.0125 | 0.0117 | 0.92 |
| Ca a | 0.7866 | 0.7932 | 0.9853 | 0.0103 | 0.0116 | 0.0123 | 0.0114 | 0.90 |
| Ca a | 0.2878 | 0.7946 | 0.9855 | 0.0114 | 0.0122 | 0.0125 | 0.0120 | 0.95 |
| Sm a | 0.1222 | 0.4204 | 0.4000 | 0.0092 | 0.0138 | 0.0153 | 0.0128 | 1.01 |
| Sm a | 0.9512 | 0.6033 | 0.6939 | 0.0085 | 0.0093 | 0.0096 | 0.0091 | 0.72 |
| Sm a | 0.1198 | 0.1877 | 0.8624 | 0.0092 | 0.0146 | 0.0165 | 0.0134 | 1.06 |
| Sm a | 0.9544 | 0.4032 | 0.1084 | 0.0097 | 0.0175 | 0.0256 | 0.0176 | 1.39 |
| Sm a | 0.9506 | 0.6705 | 0.5584 | 0.0096 | 0.0106 | 0.0108 | 0.0103 | 0.81 |
| Sm a | 0.6335 | 0.5005 | 0.2655 | 0.0111 | 0.0148 | 0.0167 | 0.0142 | 1.12 |
| Sm a | 0.9518 | 0.1035 | 0.6949 | 0.0083 | 0.0093 | 0.0094 | 0.0090 | 0.71 |
| Sm a | 0.1192 | 0.6877 | 0.8622 | 0.0092 | 0.0147 | 0.0161 | 0.0133 | 1.05 |
| Sm a | 0.9549 | 0.9010 | 0.1047 | 0.0094 | 0.0155 | 0.0212 | 0.0154 | 1.21 |
| Sm a | 0.9491 | 0.1680 | 0.5612 | 0.0098 | 0.0102 | 0.0109 | 0.0103 | 0.82 |
| Sm a | 0.6192 | 0.9247 | 0.3995 | 0.0095 | 0.0136 | 0.0156 | 0.0129 | 1.02 |
| Sm a | 0.4513 | 0.1038 | 0.6938 | 0.0085 | 0.0091 | 0.0096 | 0.0090 | 0.71 |
| Sm a | 0.6200 | 0.6877 | 0.8624 | 0.0092 | 0.0147 | 0.0171 | 0.0136 | 1.08 |
| Sm a | 0.4553 | 0.9010 | 0.1080 | 0.0105 | 0.0168 | 0.0233 | 0.0169 | 1.33 |
| Sm a | 0.4511 | 0.1703 | 0.5583 | 0.0100 | 0.0108 | 0.0111 | 0.0106 | 0.84 |
| Sm a | 0.1301 | 0.9997 | 0.2693 | 0.0109 | 0.0148 | 0.0165 | 0.0141 | 1.11 |
| Sm a | 0.4516 | 0.6037 | 0.6952 | 0.0084 | 0.0093 | 0.0095 | 0.0091 | 0.72 |
| Sm a | 0.6196 | 0.1875 | 0.8622 | 0.0091 | 0.0150 | 0.0171 | 0.0137 | 1.09 |
| Sm a | 0.4540 | 0.4010 | 0.1066 | 0.0090 | 0.0135 | 0.0143 | 0.0122 | 0.97 |
| Sm a | 0.4483 | 0.6696 | 0.5615 | 0.0100 | 0.0106 | 0.0118 | 0.0108 | 0.85 |
| Po a | 0.7857 | 0.3973 | 0.7756 | 0.0099 | 0.0101 | 0.0121 | 0.0107 | 0.84 |
| Po a | 0.7935 | 0.7051 | 0.1884 | 0.0109 | 0.0166 | 0.0187 | 0.0154 | 1.22 |
| Po a | 0.9305 | 0.7654 | 0.3224 | 0.0103 | 0.0160 | 0.0413 | 0.0225 | 1.78 |
| Po a | 0.7763 | 0.5360 | 0.4816 | 0.0103 | 0.0110 | 0.0149 | 0.0121 | 0.95 |
| Po a | 0.2849 | 0.3972 | 0.7750 | 0.0098 | 0.0102 | 0.0115 | 0.0105 | 0.83 |
| Po a | 0.2822 | 0.6849 | 0.1923 | 0.0103 | 0.0126 | 0.0234 | 0.0154 | 1.22 |
| Po a | 0.9294 | 0.2394 | 0.3514 | 0.0108 | 0.0173 | 0.0414 | 0.0232 | 1.83 |
| Po a | 0.2882 | 0.5443 | 0.4833 | 0.0087 | 0.0118 | 0.0147 | 0.0117 | 0.93 |
| Po a | 0.2859 | 0.8977 | 0.7757 | 0.0099 | 0.0101 | 0.0130 | 0.0110 | 0.87 |
| Po a | 0.2895 | 0.1954 | 0.1905 | 0.0100 | 0.0165 | 0.0174 | 0.0147 | 1.16 |
| Po a | 0.4323 | 0.2758 | 0.3216 | 0.0127 | 0.0183 | 0.0505 | 0.0272 | 2.15 |
| Po a | 0.2768 | 0.0364 | 0.4819 | 0.0094 | 0.0114 | 0.0154 | 0.0121 | 0.95 |
| Po a | 0.7851 | 0.8972 | 0.7748 | 0.0098 | 0.0102 | 0.0120 | 0.0107 | 0.84 |
| Po a | 0.7855 | 0.1856 | 0.1917 | 0.0105 | 0.0108 | 0.0195 | 0.0136 | 1.07 |
| Po a | 0.4174 | 0.7471 | 0.3521 | 0.0119 | 0.0190 | 0.0479 | 0.0263 | 2.07 |
| Po a | 0.7871 | 0.0410 | 0.4833 | 0.0089 | 0.0118 | 0.0155 | 0.0121 | 0.95 |

| T (K) | Mean U of P | Mean U of Ca | Mean U of Sm | Mean U of Po |
| --- | --- | --- | --- | --- |
| 0 | 0.0028 | 0.0030 | 0.0015 | 0.0015 |
| 100 | 0.0044 | 0.0047 | 0.0044 | 0.0054 |
| 200 | 0.0071 | 0.0080 | 0.0084 | 0.0104 |
| 300 | 0.0102 | 0.0116 | 0.0124 | 0.0156 |
| 400 | 0.0133 | 0.0153 | 0.0165 | 0.0207 |
| 600 | 0.0197 | 0.0227 | 0.0247 | 0.0310 |
| 900 | 0.0294 | 0.0339 | 0.0370 | 0.0465 |

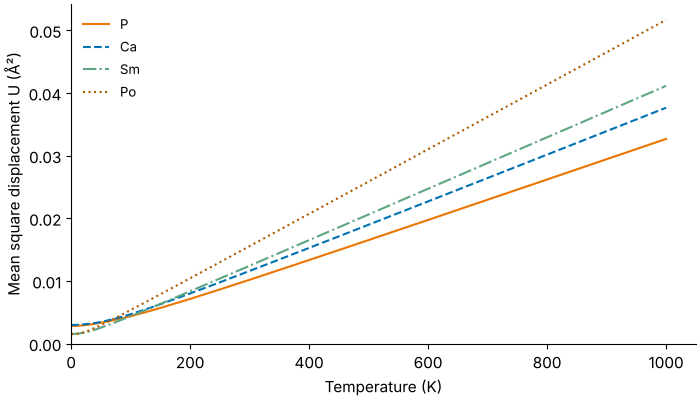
The harmonic mean square displacement along one direction in ordering F2-1, averaged over directions and over each element's atoms. What remains at 0 K is zero-point motion.

#### The strongest X-ray line, worked through

For 0 0 1, d = 25.9714 Å, so 2θ = 3.40° and sin θ/λ = 0.0193 per Å. Each element's sum is over its atoms in the calculated cell of 52, and holds their phases and thermal factors.

| Element | f (electrons) | Sum, real part | Imaginary part |
| --- | --- | --- | --- |
| P | 14.92 | 4.499 | −3.741 |
| Ca | 19.85 | 3.982 | −0.366 |
| Sm | 61.75 | −1.197 | −2.617 |
| Po | 83.77 | −3.953 | 3.615 |

Adding f times each sum gives |F| = 270.5 electrons. The line's strength is |F|² times the number of equivalent reflections, 2, times the Lorentz and polarisation factor (1 + cos²2θ)/(sin²θ·cos θ) = 2270.5.

#### Lines

From 2θ = 3.1° to 70°, 192 distinct reflections reach 1% of the strongest for X-rays. These are the 150 strongest. Reflections that overlap are listed apart.

| h k l | d (Å) | 2θ (°) | Equivalents | X-ray F (electrons) | X-ray strength (strongest = 100) |
| --- | --- | --- | --- | --- | --- |
| 0 0 1 | 25.9714 | 3.40 | 2 | 270.5 | 100.0 |
| 0 0 2 | 12.9857 | 6.80 | 2 | 314.6 | 33.7 |
| 0 0 3 | 8.6571 | 10.21 | 2 | 468.2 | 33.0 |
| 1 1 4 | 5.2026 | 17.03 | 2 | 177.1 | 1.7 |
| 0 0 5 | 5.1943 | 17.06 | 2 | 355.0 | 6.7 |
| 0 0 6 | 4.3286 | 20.50 | 2 | 329.4 | 3.9 |
| 1 −1 2 | 3.9630 | 22.42 | 2 | 242.0 | 1.8 |
| −1 1 3 | 3.9552 | 22.46 | 2 | 241.7 | 1.8 |
| 0 2 1 | 3.7195 | 23.90 | 2 | 528.4 | 7.4 |
| 1 −1 3 | 3.7134 | 23.94 | 2 | 295.7 | 2.3 |
| 0 0 7 | 3.7102 | 23.97 | 2 | 287.2 | 2.2 |
| −1 1 4 | 3.7044 | 24.00 | 2 | 306.9 | 2.5 |
| 0 2 0 | 3.6846 | 24.13 | 2 | 304.3 | 2.4 |
| 0 2 2 | 3.6792 | 24.17 | 2 | 234.7 | 1.4 |
| 2 0 0 | 3.6775 | 24.18 | 2 | 524.2 | 7.1 |
| 2 2 1 | 3.6682 | 24.24 | 2 | 301.2 | 2.3 |
| 2 0 −1 | 3.6414 | 24.43 | 2 | 303.9 | 2.3 |
| 2 0 1 | 3.6410 | 24.43 | 2 | 239.2 | 1.4 |
| 2 2 0 | 3.6350 | 24.47 | 2 | 353.3 | 3.1 |
| 0 2 −1 | 3.5807 | 24.85 | 2 | 252.3 | 1.5 |
| 0 2 3 | 3.5707 | 24.92 | 2 | 518.0 | 6.5 |
| 2 0 −2 | 3.5387 | 25.15 | 2 | 252.6 | 1.5 |
| 2 0 2 | 3.5380 | 25.15 | 2 | 510.4 | 6.2 |
| 2 2 −1 | 3.5353 | 25.17 | 2 | 558.5 | 7.4 |
| 2 2 3 | 3.5249 | 25.25 | 2 | 498.1 | 5.8 |
| 1 −1 4 | 3.4436 | 25.85 | 2 | 320.6 | 2.3 |
| −1 1 5 | 3.4344 | 25.92 | 2 | 328.8 | 2.4 |
| 0 2 −2 | 3.4240 | 26.00 | 2 | 500.5 | 5.5 |
| 0 2 4 | 3.4109 | 26.10 | 2 | 950.4 | 19.8 |
| 2 0 −3 | 3.3853 | 26.31 | 2 | 508.3 | 5.6 |
| 2 2 −2 | 3.3843 | 26.31 | 2 | 1075.1 | 24.9 |
| 2 0 3 | 3.3843 | 26.31 | 2 | 958.9 | 19.8 |
| 2 2 4 | 3.3708 | 26.42 | 2 | 712.1 | 10.8 |
| 0 0 8 | 3.2464 | 27.45 | 2 | 311.8 | 1.9 |
| 0 2 −3 | 3.2348 | 27.55 | 2 | 1026.2 | 20.6 |
| 0 2 5 | 3.2201 | 27.68 | 2 | 799.3 | 12.4 |
| 2 2 −3 | 3.2015 | 27.85 | 2 | 933.5 | 16.6 |
| 2 0 −4 | 3.2004 | 27.85 | 2 | 1029.0 | 20.2 |
| 2 0 4 | 3.1994 | 27.86 | 2 | 797.2 | 12.1 |
| 2 2 5 | 3.1862 | 27.98 | 2 | 1110.4 | 23.3 |
| 1 −1 5 | 3.1766 | 28.07 | 2 | 321.5 | 1.9 |
| −1 1 6 | 3.1677 | 28.15 | 2 | 309.3 | 1.8 |
| 0 2 −4 | 3.0317 | 29.44 | 2 | 331.1 | 1.9 |
| 0 2 6 | 3.0166 | 29.59 | 2 | 1381.4 | 32.0 |
| 2 2 −4 | 3.0043 | 29.71 | 2 | 1197.5 | 23.8 |
| 2 0 −5 | 3.0020 | 29.74 | 2 | 333.8 | 1.8 |
| 2 0 5 | 3.0009 | 29.75 | 2 | 1375.1 | 31.4 |
| 2 2 6 | 2.9885 | 29.87 | 2 | 397.0 | 2.6 |
| 0 0 9 | 2.8857 | 30.96 | 2 | 477.7 | 3.5 |
| 0 2 −5 | 2.8284 | 31.61 | 2 | 655.0 | 6.2 |
| 1 1 −8 | 2.8262 | 31.63 | 2 | 355.9 | 1.8 |
| 0 2 7 | 2.8137 | 31.78 | 2 | 387.8 | 2.2 |
| 2 2 −5 | 2.8062 | 31.86 | 2 | 545.2 | 4.3 |
| 2 0 −6 | 2.8032 | 31.90 | 2 | 650.3 | 6.0 |
| 2 0 6 | 2.8021 | 31.91 | 2 | 396.3 | 2.2 |
| 2 2 7 | 2.7908 | 32.04 | 2 | 450.4 | 2.9 |
| 0 2 −6 | 2.6337 | 34.01 | 2 | 1204.7 | 18.0 |
| 0 2 8 | 2.6199 | 34.20 | 2 | 863.6 | 9.2 |
| 2 2 −6 | 2.6159 | 34.25 | 2 | 767.5 | 7.2 |
| 2 0 −7 | 2.6124 | 34.30 | 2 | 1201.6 | 17.6 |
| 2 0 7 | 2.6114 | 34.31 | 2 | 859.2 | 9.0 |
| 2 2 8 | 2.6013 | 34.45 | 2 | 1139.9 | 15.7 |
| 0 0 10 | 2.5971 | 34.51 | 2 | 937.9 | 10.6 |
| 1 1 −9 | 2.5665 | 34.93 | 2 | 405.4 | 1.9 |
| 0 2 −7 | 2.4522 | 36.62 | 2 | 688.6 | 5.0 |
| 0 2 9 | 2.4395 | 36.81 | 2 | 657.2 | 4.5 |
| 2 2 −7 | 2.4379 | 36.84 | 2 | 485.3 | 2.5 |
| 2 0 −8 | 2.4343 | 36.90 | 2 | 683.0 | 4.8 |
| 2 0 8 | 2.4333 | 36.91 | 2 | 650.4 | 4.4 |
| 2 2 9 | 2.4244 | 37.05 | 2 | 612.9 | 3.9 |
| 0 0 11 | 2.3610 | 38.08 | 2 | 457.9 | 2.0 |
| 0 2 −8 | 2.2858 | 39.39 | 2 | 841.1 | 6.4 |
| 2 2 −8 | 2.2742 | 39.60 | 2 | 638.1 | 3.6 |
| 0 2 10 | 2.2742 | 39.60 | 2 | 716.0 | 4.6 |
| 2 0 −9 | 2.2707 | 39.66 | 2 | 847.2 | 6.4 |
| 2 0 9 | 2.2698 | 39.68 | 2 | 708.6 | 4.4 |
| 2 2 10 | 2.2619 | 39.82 | 2 | 782.9 | 5.4 |
| 0 0 12 | 2.1643 | 41.70 | 2 | 538.5 | 2.3 |
| −2 2 1 | 2.1411 | 42.17 | 2 | 2105.3 | 34.2 |
| 2 4 2 | 2.1356 | 42.29 | 2 | 1953.5 | 29.3 |
| 0 2 −9 | 2.1347 | 42.30 | 2 | 962.8 | 7.1 |
| 2 2 −9 | 2.1253 | 42.50 | 2 | 440.7 | 1.5 |
| 0 2 11 | 2.1242 | 42.52 | 2 | 420.1 | 1.3 |
| 2 0 −10 | 2.1218 | 42.57 | 2 | 962.0 | 7.0 |
| 2 2 11 | 2.1141 | 42.74 | 2 | 1029.6 | 7.9 |
| 4 2 1 | 2.1118 | 42.79 | 2 | 1952.9 | 28.5 |
| 2 4 −1 | 2.0765 | 43.55 | 2 | 585.5 | 2.5 |
| 4 2 −2 | 2.0533 | 44.07 | 2 | 578.8 | 2.3 |
| 0 0 13 | 1.9978 | 45.36 | 2 | 992.1 | 6.5 |
| 2 2 −10 | 1.9904 | 45.54 | 2 | 511.3 | 1.7 |
| 0 0 14 | 1.8551 | 49.07 | 2 | 1218.8 | 8.1 |
| 4 4 2 | 1.8341 | 49.67 | 2 | 555.4 | 1.6 |
| 0 4 −1 | 1.8202 | 50.07 | 2 | 878.9 | 4.0 |
| 0 4 5 | 1.8163 | 50.19 | 2 | 587.0 | 1.8 |
| 4 4 4 | 1.8147 | 50.24 | 2 | 675.2 | 2.4 |
| 4 0 −3 | 1.7988 | 50.71 | 2 | 871.7 | 3.9 |
| 4 0 3 | 1.7985 | 50.72 | 2 | 577.4 | 1.7 |
| 0 4 −2 | 1.7903 | 50.97 | 2 | 745.4 | 2.8 |
| 0 4 6 | 1.7854 | 51.12 | 2 | 898.0 | 4.0 |
| 4 0 −4 | 1.7694 | 51.62 | 2 | 750.8 | 2.8 |
| 4 0 4 | 1.7690 | 51.63 | 2 | 891.3 | 3.9 |
| 4 4 −2 | 1.7676 | 51.67 | 2 | 673.9 | 2.2 |
| 0 4 −3 | 1.7538 | 52.11 | 2 | 951.4 | 4.3 |
| 4 0 −5 | 1.7336 | 52.76 | 2 | 963.5 | 4.3 |
| 4 4 7 | 1.7264 | 53.00 | 2 | 1035.3 | 4.9 |
| 4 4 −4 | 1.6922 | 54.16 | 2 | 561.0 | 1.4 |
| 0 4 −5 | 1.6661 | 55.08 | 2 | 650.9 | 1.8 |
| 2 2 −13 | 1.6592 | 55.33 | 2 | 611.0 | 1.6 |
| 0 4 9 | 1.6591 | 55.33 | 2 | 947.9 | 3.8 |
| 0 2 15 | 1.6566 | 55.42 | 2 | 672.7 | 1.9 |
| 2 0 14 | 1.6560 | 55.44 | 2 | 667.2 | 1.8 |
| 2 4 −8 | 1.6546 | 55.49 | 2 | 849.5 | 3.0 |
| 2 −2 9 | 1.6544 | 55.50 | 2 | 787.1 | 2.6 |
| −2 2 11 | 1.6498 | 55.67 | 2 | 771.3 | 2.4 |
| 4 4 −5 | 1.6479 | 55.74 | 2 | 1015.4 | 4.2 |
| 4 0 −7 | 1.6478 | 55.74 | 2 | 645.6 | 1.7 |
| 4 0 7 | 1.6473 | 55.76 | 2 | 945.3 | 3.7 |
| 2 4 12 | 1.6445 | 55.86 | 2 | 749.9 | 2.3 |
| 4 2 −9 | 1.6413 | 55.98 | 2 | 842.5 | 2.9 |
| 4 4 9 | 1.6405 | 56.01 | 2 | 823.7 | 2.8 |
| 4 2 11 | 1.6357 | 56.19 | 2 | 752.5 | 2.3 |
| 2 2 −14 | 1.5692 | 58.80 | 2 | 685.5 | 1.7 |
| 0 2 16 | 1.5665 | 58.91 | 2 | 671.4 | 1.6 |
| 2 0 15 | 1.5663 | 58.92 | 2 | 679.5 | 1.7 |
| 0 4 11 | 1.5595 | 59.20 | 2 | 641.4 | 1.5 |
| 4 0 9 | 1.5504 | 59.58 | 2 | 642.5 | 1.5 |
| 0 4 12 | 1.5083 | 61.42 | 2 | 865.0 | 2.5 |
| 4 4 −8 | 1.5021 | 61.70 | 2 | 756.8 | 1.9 |
| 4 0 10 | 1.5004 | 61.78 | 2 | 858.0 | 2.4 |
| 2 4 −11 | 1.4635 | 63.52 | 2 | 861.2 | 2.3 |
| 2 −2 12 | 1.4627 | 63.55 | 2 | 836.2 | 2.1 |
| −2 2 14 | 1.4587 | 63.75 | 2 | 832.4 | 2.1 |
| 2 4 15 | 1.4544 | 63.96 | 2 | 806.5 | 2.0 |
| 4 2 −12 | 1.4538 | 63.99 | 2 | 852.9 | 2.2 |
| 4 2 14 | 1.4488 | 64.24 | 2 | 805.3 | 1.9 |
| 0 2 −16 | 1.4158 | 65.92 | 2 | 820.7 | 1.9 |
| 2 2 −16 | 1.4131 | 66.06 | 2 | 905.3 | 2.3 |
| 2 0 −17 | 1.4110 | 66.17 | 2 | 822.8 | 1.9 |
| 2 0 17 | 1.4106 | 66.20 | 2 | 933.9 | 2.4 |
| 0 2 18 | 1.4106 | 66.20 | 2 | 932.8 | 2.4 |
| 2 2 18 | 1.4075 | 66.36 | 2 | 843.6 | 2.0 |
| 2 4 −12 | 1.4049 | 66.50 | 2 | 946.1 | 2.5 |
| 2 −2 13 | 1.4040 | 66.55 | 2 | 1027.0 | 2.9 |
| −2 2 15 | 1.4001 | 66.76 | 2 | 1044.0 | 3.0 |
| 2 4 16 | 1.3962 | 66.97 | 2 | 1059.6 | 3.1 |
| 4 2 −13 | 1.3961 | 66.97 | 2 | 953.7 | 2.5 |
| 4 2 15 | 1.3913 | 67.23 | 2 | 1054.2 | 3.0 |
| −2 4 7 | 1.3546 | 69.31 | 2 | 936.0 | 2.2 |
| 2 6 8 | 1.3515 | 69.50 | 2 | 875.1 | 1.9 |
| 4 −2 4 | 1.3503 | 69.57 | 2 | 925.3 | 2.2 |

### Ordering F2-5

DFT's static cell, in P1, has a = 8.536, b = 8.541 and c = 25.771 Å, with α = 80.6°, β = 85.5° and γ = 60.5°. The thermal strain comes from PET-MAD's phonons in twelve strained cells. To first order it is the elastic compliance times Σ E·γ/V, where E is a mode's energy with its zero-point part, γ its Grüneisen tensor and V the volume. At 300 K that gives 0.52%, 0.29% and 1.36% along a, b and c. The cell then has a = 8.580, b = 8.566 and c = 26.122 Å, with α = 80.7°, β = 85.5° and γ = 60.0°, which is 1.7% larger in volume. The fractional coordinates are left as DFT's.

#### Thermal motion

An atom of mass m has U = Σ E·e·e*/(m·ω²), averaged over the mesh's wave vectors and summed over the branches, where E is a mode's energy with its zero-point part and e the atom's part of its eigenvector. These come from PET-MAD's harmonic phonons, on a mesh of 10×10×4. A finite mesh misses a little of the longest waves' motion. At 300 K the distinct sites have the following, in Å², with B = 8π²U for the mean.

| Element and Wyckoff letter | x | y | z | Least U | Middle | Greatest | Mean U | B |
| --- | --- | --- | --- | --- | --- | --- | --- | --- |
| P a | 0.1190 | 0.5943 | 0.0495 | 0.0089 | 0.0096 | 0.0099 | 0.0095 | 0.75 |
| P a | 0.9514 | 0.4987 | 0.9040 | 0.0078 | 0.0085 | 0.0086 | 0.0083 | 0.65 |
| P a | 0.1167 | 0.3022 | 0.6324 | 0.0081 | 0.0086 | 0.0104 | 0.0090 | 0.71 |
| P a | 0.6195 | 0.5924 | 0.0490 | 0.0093 | 0.0094 | 0.0112 | 0.0100 | 0.79 |
| P a | 0.4495 | 0.4980 | 0.9120 | 0.0084 | 0.0087 | 0.0098 | 0.0090 | 0.71 |
| P a | 0.1175 | 0.8025 | 0.6321 | 0.0080 | 0.0089 | 0.0102 | 0.0090 | 0.71 |
| P a | 0.2849 | 0.8986 | 0.7719 | 0.0137 | 0.0148 | 0.0152 | 0.0146 | 1.15 |
| P a | 0.4499 | 0.9926 | 0.9121 | 0.0082 | 0.0086 | 0.0089 | 0.0086 | 0.68 |
| P a | 0.6173 | 0.8015 | 0.6328 | 0.0081 | 0.0090 | 0.0107 | 0.0092 | 0.73 |
| P a | 0.1181 | 0.0930 | 0.0493 | 0.0093 | 0.0095 | 0.0107 | 0.0098 | 0.77 |
| P a | 0.9548 | 0.9928 | 0.9116 | 0.0084 | 0.0088 | 0.0100 | 0.0091 | 0.72 |
| P a | 0.6175 | 0.3026 | 0.6328 | 0.0088 | 0.0096 | 0.0100 | 0.0095 | 0.75 |
| Ca a | 0.2554 | 0.3104 | 0.9777 | 0.0088 | 0.0106 | 0.0121 | 0.0105 | 0.83 |
| Ca a | 0.8002 | 0.3099 | 0.9775 | 0.0095 | 0.0116 | 0.0128 | 0.0113 | 0.89 |
| Ca a | 0.8001 | 0.7663 | 0.9774 | 0.0092 | 0.0112 | 0.0123 | 0.0109 | 0.86 |
| Ca a | 0.2852 | 0.7936 | 0.9829 | 0.0090 | 0.0111 | 0.0120 | 0.0107 | 0.84 |
| Sm a | 0.1238 | 0.4229 | 0.4021 | 0.0098 | 0.0144 | 0.0167 | 0.0137 | 1.08 |
| Sm a | 0.9508 | 0.6032 | 0.6945 | 0.0080 | 0.0082 | 0.0086 | 0.0082 | 0.65 |
| Sm a | 0.1281 | 0.1714 | 0.8541 | 0.0075 | 0.0091 | 0.0103 | 0.0090 | 0.71 |
| Sm a | 0.9523 | 0.3964 | 0.1088 | 0.0101 | 0.0138 | 0.0175 | 0.0138 | 1.09 |
| Sm a | 0.9487 | 0.6741 | 0.5593 | 0.0100 | 0.0105 | 0.0121 | 0.0109 | 0.86 |
| Sm a | 0.6290 | 0.4914 | 0.2689 | 0.0113 | 0.0125 | 0.0171 | 0.0136 | 1.07 |
| Sm a | 0.9743 | 0.0894 | 0.7015 | 0.0070 | 0.0077 | 0.0089 | 0.0079 | 0.62 |
| Sm a | 0.1277 | 0.6993 | 0.8540 | 0.0079 | 0.0092 | 0.0104 | 0.0092 | 0.72 |
| Sm a | 0.9706 | 0.8885 | 0.1089 | 0.0081 | 0.0099 | 0.0127 | 0.0102 | 0.81 |
| Sm a | 0.9451 | 0.1718 | 0.5659 | 0.0088 | 0.0100 | 0.0107 | 0.0099 | 0.78 |
| Sm a | 0.6210 | 0.9230 | 0.4028 | 0.0092 | 0.0142 | 0.0146 | 0.0127 | 1.00 |
| Sm a | 0.4401 | 0.0921 | 0.7001 | 0.0070 | 0.0074 | 0.0086 | 0.0077 | 0.60 |
| Sm a | 0.5986 | 0.7001 | 0.8541 | 0.0075 | 0.0089 | 0.0103 | 0.0089 | 0.70 |
| Sm a | 0.4446 | 0.8846 | 0.1111 | 0.0082 | 0.0095 | 0.0170 | 0.0116 | 0.91 |
| Sm a | 0.4535 | 0.1704 | 0.5625 | 0.0087 | 0.0100 | 0.0111 | 0.0099 | 0.78 |
| Sm a | 0.1315 | 0.0034 | 0.2707 | 0.0096 | 0.0120 | 0.0144 | 0.0120 | 0.95 |
| Sm a | 0.4398 | 0.6241 | 0.7012 | 0.0071 | 0.0077 | 0.0088 | 0.0078 | 0.62 |
| Sm a | 0.6172 | 0.1871 | 0.8623 | 0.0088 | 0.0110 | 0.0116 | 0.0105 | 0.83 |
| Sm a | 0.4429 | 0.4166 | 0.1088 | 0.0079 | 0.0104 | 0.0114 | 0.0099 | 0.78 |
| Sm a | 0.4511 | 0.6654 | 0.5650 | 0.0087 | 0.0099 | 0.0102 | 0.0096 | 0.76 |
| Po a | 0.7838 | 0.3963 | 0.7750 | 0.0075 | 0.0085 | 0.0099 | 0.0086 | 0.68 |
| Po a | 0.7896 | 0.6957 | 0.1896 | 0.0094 | 0.0149 | 0.0162 | 0.0135 | 1.06 |
| Po a | 0.9332 | 0.7740 | 0.3252 | 0.0104 | 0.0155 | 0.0434 | 0.0231 | 1.83 |
| Po a | 0.7759 | 0.5360 | 0.4834 | 0.0102 | 0.0106 | 0.0173 | 0.0127 | 1.00 |
| Po a | 0.2863 | 0.3955 | 0.7748 | 0.0078 | 0.0085 | 0.0098 | 0.0087 | 0.69 |
| Po a | 0.2761 | 0.6834 | 0.1960 | 0.0091 | 0.0100 | 0.0121 | 0.0104 | 0.82 |
| Po a | 0.9211 | 0.2526 | 0.3553 | 0.0104 | 0.0176 | 0.0454 | 0.0245 | 1.93 |
| Po a | 0.2877 | 0.5372 | 0.4876 | 0.0091 | 0.0123 | 0.0172 | 0.0129 | 1.02 |
| Po a | 0.6182 | 0.0978 | 0.0411 | 0.0083 | 0.0089 | 0.0095 | 0.0089 | 0.70 |
| Po a | 0.2955 | 0.1898 | 0.1872 | 0.0090 | 0.0132 | 0.0153 | 0.0125 | 0.98 |
| Po a | 0.4243 | 0.2649 | 0.3226 | 0.0134 | 0.0182 | 0.0452 | 0.0256 | 2.02 |
| Po a | 0.2753 | 0.0374 | 0.4855 | 0.0096 | 0.0103 | 0.0165 | 0.0121 | 0.96 |
| Po a | 0.7831 | 0.8985 | 0.7747 | 0.0076 | 0.0085 | 0.0096 | 0.0086 | 0.68 |
| Po a | 0.7815 | 0.1795 | 0.1933 | 0.0092 | 0.0106 | 0.0178 | 0.0125 | 0.99 |
| Po a | 0.4319 | 0.7481 | 0.3516 | 0.0099 | 0.0144 | 0.0405 | 0.0216 | 1.71 |
| Po a | 0.7864 | 0.0518 | 0.4852 | 0.0087 | 0.0116 | 0.0152 | 0.0118 | 0.93 |

| T (K) | Mean U of P | Mean U of Ca | Mean U of Sm | Mean U of Po |
| --- | --- | --- | --- | --- |
| 0 | 0.0028 | 0.0029 | 0.0014 | 0.0014 |
| 100 | 0.0042 | 0.0044 | 0.0037 | 0.0049 |
| 200 | 0.0068 | 0.0075 | 0.0070 | 0.0096 |
| 300 | 0.0096 | 0.0109 | 0.0103 | 0.0142 |
| 400 | 0.0126 | 0.0143 | 0.0137 | 0.0190 |
| 600 | 0.0186 | 0.0212 | 0.0205 | 0.0284 |
| 900 | 0.0277 | 0.0317 | 0.0308 | 0.0426 |

#### The strongest X-ray line, worked through

For 0 0 1, d = 25.7757 Å, so 2θ = 3.43° and sin θ/λ = 0.0194 per Å. Each element's sum is over its atoms in the calculated cell of 52, and holds their phases and thermal factors.

| Element | f (electrons) | Sum, real part | Imaginary part |
| --- | --- | --- | --- |
| P | 14.91 | 3.678 | −5.179 |
| Ca | 19.85 | 3.963 | −0.529 |
| Sm | 61.74 | −1.259 | −2.813 |
| Po | 83.76 | −3.217 | 4.767 |

Adding f times each sum gives |F| = 254.3 electrons. The line's strength is |F|² times the number of equivalent reflections, 2, times the Lorentz and polarisation factor (1 + cos²2θ)/(sin²θ·cos θ) = 2236.4.

#### Lines

From 2θ = 3.1° to 70°, 205 distinct reflections reach 1% of the strongest for X-rays. These are the 150 strongest. Reflections that overlap are listed apart.

| h k l | d (Å) | 2θ (°) | Equivalents | X-ray F (electrons) | X-ray strength (strongest = 100) |
| --- | --- | --- | --- | --- | --- |
| 0 0 1 | 25.7757 | 3.43 | 2 | 254.3 | 100.0 |
| 0 0 2 | 12.8878 | 6.85 | 2 | 224.9 | 19.5 |
| 0 0 3 | 8.5919 | 10.29 | 2 | 423.6 | 30.5 |
| 1 1 −1 | 6.8207 | 12.97 | 2 | 154.5 | 2.5 |
| 0 0 4 | 6.4439 | 13.73 | 2 | 162.1 | 2.5 |
| 1 1 3 | 6.0168 | 14.71 | 2 | 194.2 | 3.1 |
| 1 1 −3 | 5.2347 | 16.92 | 2 | 210.4 | 2.7 |
| 1 1 4 | 5.2213 | 16.97 | 2 | 185.9 | 2.1 |
| 0 0 5 | 5.1551 | 17.19 | 2 | 302.4 | 5.5 |
| 0 0 6 | 4.2959 | 20.66 | 2 | 429.3 | 7.6 |
| −1 1 3 | 3.9617 | 22.42 | 2 | 348.3 | 4.2 |
| 1 −1 2 | 3.9588 | 22.44 | 2 | 353.3 | 4.3 |
| 2 0 0 | 3.7170 | 23.92 | 2 | 418.4 | 5.3 |
| 2 2 1 | 3.7115 | 23.96 | 2 | 279.8 | 2.4 |
| 0 2 1 | 3.7107 | 23.96 | 2 | 407.9 | 5.0 |
| −1 1 4 | 3.7081 | 23.98 | 2 | 248.7 | 1.9 |
| 1 −1 3 | 3.7048 | 24.00 | 2 | 257.0 | 2.0 |
| 0 0 7 | 3.6822 | 24.15 | 2 | 240.6 | 1.7 |
| 2 0 −1 | 3.6801 | 24.16 | 2 | 394.6 | 4.6 |
| 2 0 1 | 3.6778 | 24.18 | 2 | 246.3 | 1.8 |
| 2 2 0 | 3.6749 | 24.20 | 2 | 341.4 | 3.4 |
| 0 2 0 | 3.6730 | 24.21 | 2 | 405.1 | 4.8 |
| 0 2 2 | 3.6726 | 24.21 | 2 | 234.9 | 1.6 |
| 2 0 −2 | 3.5735 | 24.90 | 2 | 271.6 | 2.0 |
| 2 0 2 | 3.5694 | 24.93 | 2 | 432.0 | 5.2 |
| 2 2 −1 | 3.5690 | 24.93 | 2 | 466.6 | 6.0 |
| 0 2 −1 | 3.5662 | 24.95 | 2 | 259.1 | 1.9 |
| 0 2 3 | 3.5654 | 24.95 | 2 | 422.2 | 4.9 |
| 2 2 3 | 3.5641 | 24.96 | 2 | 523.8 | 7.6 |
| −1 1 5 | 3.4350 | 25.92 | 2 | 248.1 | 1.6 |
| 1 −1 4 | 3.4316 | 25.94 | 2 | 259.8 | 1.7 |
| 2 0 −3 | 3.4142 | 26.08 | 2 | 560.2 | 7.9 |
| 2 2 −2 | 3.4104 | 26.11 | 2 | 951.5 | 22.7 |
| 2 0 3 | 3.4087 | 26.12 | 2 | 832.3 | 17.4 |
| 0 2 −2 | 3.4070 | 26.13 | 2 | 553.6 | 7.7 |
| 0 2 4 | 3.4061 | 26.14 | 2 | 847.1 | 18.0 |
| 2 2 4 | 3.4040 | 26.16 | 2 | 745.9 | 13.9 |
| 2 0 −4 | 3.2228 | 27.66 | 2 | 906.7 | 18.3 |
| 0 0 8 | 3.2220 | 27.66 | 2 | 401.9 | 3.6 |
| 2 2 −3 | 3.2197 | 27.68 | 2 | 1033.9 | 23.7 |
| 2 0 4 | 3.2167 | 27.71 | 2 | 886.7 | 17.4 |
| 0 2 −3 | 3.2162 | 27.72 | 2 | 914.9 | 18.5 |
| 0 2 5 | 3.2151 | 27.72 | 2 | 886.0 | 17.4 |
| 2 2 5 | 3.2126 | 27.75 | 2 | 999.1 | 22.0 |
| −1 1 6 | 3.1657 | 28.17 | 2 | 430.9 | 4.0 |
| 1 −1 5 | 3.1625 | 28.20 | 2 | 425.4 | 3.9 |
| 1 1 −7 | 3.1218 | 28.57 | 2 | 285.4 | 1.7 |
| 1 1 8 | 3.1157 | 28.63 | 2 | 310.8 | 2.0 |
| 2 0 −5 | 3.0181 | 29.57 | 2 | 506.5 | 4.9 |
| 2 2 −4 | 3.0157 | 29.60 | 2 | 1220.7 | 28.7 |
| 0 2 −4 | 3.0122 | 29.63 | 2 | 511.8 | 5.0 |
| 2 0 5 | 3.0119 | 29.64 | 2 | 1377.7 | 36.4 |
| 0 2 6 | 3.0111 | 29.64 | 2 | 1371.1 | 36.1 |
| 2 2 6 | 3.0084 | 29.67 | 2 | 428.0 | 3.5 |
| 2 0 −6 | 2.8139 | 31.77 | 2 | 559.2 | 5.2 |
| 2 2 −5 | 2.8121 | 31.80 | 2 | 529.3 | 4.6 |
| 1 1 −8 | 2.8097 | 31.82 | 2 | 411.8 | 2.8 |
| 0 2 −5 | 2.8087 | 31.84 | 2 | 552.2 | 5.0 |
| 2 0 6 | 2.8079 | 31.85 | 2 | 439.4 | 3.2 |
| 0 2 7 | 2.8076 | 31.85 | 2 | 450.8 | 3.3 |
| 2 2 7 | 2.8049 | 31.88 | 2 | 370.0 | 2.2 |
| 3 1 −2 | 2.7124 | 33.00 | 2 | 384.3 | 2.2 |
| 1 3 −1 | 2.7065 | 33.07 | 2 | 374.1 | 2.1 |
| 2 0 −7 | 2.6188 | 34.21 | 2 | 1099.5 | 17.0 |
| 2 2 −6 | 2.6174 | 34.23 | 2 | 756.7 | 8.0 |
| 0 2 −6 | 2.6142 | 34.27 | 2 | 1102.4 | 17.0 |
| 0 2 8 | 2.6132 | 34.29 | 2 | 845.7 | 10.0 |
| 2 0 7 | 2.6131 | 34.29 | 2 | 853.0 | 10.2 |
| 2 2 8 | 2.6107 | 34.32 | 2 | 1051.6 | 15.5 |
| 0 0 10 | 2.5776 | 34.78 | 2 | 701.5 | 6.7 |
| 1 1 −9 | 2.5504 | 35.16 | 2 | 401.9 | 2.1 |
| 2 0 −8 | 2.4373 | 36.85 | 2 | 575.8 | 4.0 |
| 2 2 −7 | 2.4362 | 36.87 | 2 | 518.2 | 3.2 |
| 0 2 −7 | 2.4333 | 36.91 | 2 | 564.2 | 3.8 |
| 0 2 9 | 2.4324 | 36.93 | 2 | 653.2 | 5.1 |
| 2 0 8 | 2.4320 | 36.93 | 2 | 650.1 | 5.0 |
| 2 2 9 | 2.4300 | 36.96 | 2 | 515.8 | 3.2 |
| 0 0 11 | 2.3432 | 38.38 | 2 | 558.3 | 3.4 |
| 1 1 11 | 2.3289 | 38.63 | 2 | 465.9 | 2.3 |
| 2 0 −9 | 2.2711 | 39.65 | 2 | 963.8 | 9.4 |
| 2 2 −8 | 2.2702 | 39.67 | 2 | 640.6 | 4.2 |
| 0 2 −8 | 2.2676 | 39.72 | 2 | 967.6 | 9.5 |
| 0 2 10 | 2.2668 | 39.73 | 2 | 715.3 | 5.2 |
| 2 0 9 | 2.2663 | 39.74 | 2 | 703.1 | 5.0 |
| 2 2 10 | 2.2646 | 39.77 | 2 | 889.7 | 8.0 |
| 0 0 12 | 2.1480 | 42.03 | 2 | 480.1 | 2.1 |
| 4 2 1 | 2.1451 | 42.09 | 2 | 1977.9 | 34.8 |
| −2 2 1 | 2.1446 | 42.10 | 2 | 2093.5 | 39.0 |
| 2 4 2 | 2.1414 | 42.16 | 2 | 1980.2 | 34.8 |
| 2 0 −10 | 2.1203 | 42.61 | 2 | 1002.8 | 8.7 |
| 2 2 −9 | 2.1196 | 42.62 | 2 | 453.0 | 1.8 |
| 0 2 −9 | 2.1173 | 42.67 | 2 | 1005.1 | 8.7 |
| 2 2 11 | 2.1146 | 42.73 | 2 | 1074.0 | 9.9 |
| 4 2 −2 | 2.0826 | 43.42 | 2 | 517.8 | 2.2 |
| 2 4 −1 | 2.0787 | 43.50 | 2 | 512.4 | 2.2 |
| 2 2 −10 | 1.9837 | 45.70 | 2 | 478.2 | 1.7 |
| 0 0 13 | 1.9827 | 45.72 | 2 | 917.9 | 6.2 |
| 4 4 1 | 1.8513 | 49.18 | 2 | 499.6 | 1.6 |
| 0 0 14 | 1.8411 | 49.47 | 2 | 1304.9 | 10.5 |
| 4 4 4 | 1.8361 | 49.61 | 2 | 559.1 | 1.9 |
| 4 0 −3 | 1.8173 | 50.16 | 2 | 778.4 | 3.6 |
| 4 0 3 | 1.8157 | 50.21 | 2 | 610.2 | 2.2 |
| 0 4 −1 | 1.8137 | 50.27 | 2 | 761.4 | 3.5 |
| 0 4 5 | 1.8134 | 50.27 | 2 | 629.5 | 2.4 |
| 4 0 −4 | 1.7868 | 51.08 | 2 | 822.1 | 3.9 |
| 4 0 4 | 1.7847 | 51.14 | 2 | 806.9 | 3.7 |
| 4 4 −2 | 1.7845 | 51.15 | 2 | 598.0 | 2.0 |
| 0 4 −2 | 1.7831 | 51.19 | 2 | 825.1 | 3.9 |
| 0 4 6 | 1.7827 | 51.20 | 2 | 799.7 | 3.7 |
| 4 4 6 | 1.7820 | 51.22 | 2 | 554.6 | 1.8 |
| 4 0 −5 | 1.7496 | 52.24 | 2 | 960.0 | 5.0 |
| 0 4 −3 | 1.7459 | 52.36 | 2 | 974.7 | 5.2 |
| 4 4 7 | 1.7446 | 52.40 | 2 | 1071.8 | 6.2 |
| 4 0 −7 | 1.6606 | 55.27 | 2 | 628.4 | 1.9 |
| 4 4 −5 | 1.6589 | 55.34 | 2 | 965.4 | 4.5 |
| 4 0 7 | 1.6577 | 55.38 | 2 | 875.1 | 3.7 |
| 0 4 −5 | 1.6571 | 55.40 | 2 | 640.8 | 2.0 |
| 0 4 9 | 1.6566 | 55.42 | 2 | 862.1 | 3.5 |
| 4 4 9 | 1.6555 | 55.46 | 2 | 787.6 | 3.0 |
| 4 2 −9 | 1.6510 | 55.62 | 2 | 625.0 | 1.8 |
| −2 2 11 | 1.6494 | 55.68 | 2 | 585.1 | 1.6 |
| 2 4 −8 | 1.6485 | 55.71 | 2 | 618.9 | 1.8 |
| 2 −2 9 | 1.6478 | 55.74 | 2 | 572.2 | 1.5 |
| 4 2 11 | 1.6466 | 55.78 | 2 | 574.4 | 1.6 |
| 2 4 12 | 1.6458 | 55.82 | 2 | 579.5 | 1.6 |
| 4 4 −7 | 1.5592 | 59.21 | 2 | 752.1 | 2.3 |
| 4 0 9 | 1.5575 | 59.29 | 2 | 730.0 | 2.2 |
| 0 4 11 | 1.5569 | 59.31 | 2 | 723.2 | 2.1 |
| 4 4 −8 | 1.5079 | 61.44 | 2 | 770.4 | 2.2 |
| 4 0 10 | 1.5059 | 61.53 | 2 | 888.7 | 3.0 |
| 0 4 12 | 1.5055 | 61.55 | 2 | 888.0 | 3.0 |
| 4 2 −12 | 1.4580 | 63.78 | 2 | 764.0 | 2.0 |
| −2 2 14 | 1.4566 | 63.85 | 2 | 778.7 | 2.1 |
| 2 4 −11 | 1.4561 | 63.88 | 2 | 755.9 | 2.0 |
| 2 −2 12 | 1.4551 | 63.93 | 2 | 760.1 | 2.0 |
| 4 2 14 | 1.4540 | 63.98 | 2 | 754.6 | 2.0 |
| 2 4 15 | 1.4536 | 64.00 | 2 | 764.4 | 2.0 |
| 2 2 −16 | 1.4049 | 66.50 | 2 | 950.7 | 2.9 |
| 0 2 18 | 1.4034 | 66.58 | 2 | 968.5 | 3.0 |
| 2 0 17 | 1.4028 | 66.61 | 2 | 969.0 | 3.0 |
| 4 2 −13 | 1.3990 | 66.82 | 2 | 1049.2 | 3.5 |
| −2 2 15 | 1.3977 | 66.89 | 2 | 1091.9 | 3.8 |
| 2 4 −12 | 1.3973 | 66.91 | 2 | 1056.0 | 3.5 |
| 2 −2 13 | 1.3962 | 66.97 | 2 | 1107.2 | 3.8 |
| 4 2 15 | 1.3952 | 67.02 | 2 | 1112.2 | 3.9 |
| 2 4 16 | 1.3949 | 67.04 | 2 | 1103.8 | 3.8 |
| 4 −2 4 | 1.3546 | 69.32 | 2 | 920.5 | 2.5 |
| 6 2 6 | 1.3544 | 69.33 | 2 | 898.2 | 2.4 |
| −2 4 7 | 1.3543 | 69.33 | 2 | 906.9 | 2.4 |
| 2 6 8 | 1.3524 | 69.44 | 2 | 896.7 | 2.3 |

### Limits

As a test, six supercells were drawn from the harmonic phonons' own distribution of displacements, with zero-point motion. This is the rms force that the harmonic constants miss in them, as a share of the whole, at the first of 100, 300 and 600 K where it passes 40%. A large share need not shift an element's mean frequency much.

| T (K) | All atoms of ordering F2-1 | P | Ca | Sm | Po |
| --- | --- | --- | --- | --- | --- |
| 600 | 44% | 34% | 33% | 49% | 42% |

| T (K) | All atoms of ordering F2-5 | P | Ca | Sm | Po |
| --- | --- | --- | --- | --- | --- |
| 600 | 41% | 34% | 30% | 45% | 41% |

Texture, absorption, anomalous scattering and diffuse scattering are left out. The peaks' angles have no error bar, since PET-MAD's relaxed structure is too far from DFT's for their lines to be compared. Each ordering is periodic, so lines that come only from its order would be weaker, broader or absent in a disordered sample. For these phonons DFT's structure of ordering F2-1 was relaxed afresh in PET-MAD, which changed it by −8.2% in volume and up to 0.68 Å in an atom's place. Only the thermal motion and expansion come from the result, which can differ from the search's structure too. For these phonons DFT's structure of ordering F2-5 was relaxed afresh in PET-MAD, which changed it by −8.6% in volume and up to 0.70 Å in an atom's place. Only the thermal motion and expansion come from the result, which can differ from the search's structure too. In ordering F2-1 44% of the rms force at 600 K isn't harmonic, so its values at that temperature and above are rough. In ordering F2-5 41% of the rms force at 600 K isn't harmonic, so its values at that temperature and above are rough. No separate long-range electric term is added to the phonons, so the splitting of longitudinal from transverse optical modes is missing at Γ and rough near it. No neutron scattering length is tabulated for Po in pymatgen, so there is no neutron pattern.

